# Simulated properties of MnAg2B12O21, polymorph S11

The nominal charges in MnAg2B12O21 are Mn +2, Ag +2, B +3 and O -2. A structure search gave the polymorphs and their orderings their names. “The learned potential” is the interatomic potential of that search. Our DFT code, like VASP, is a plane-wave DFT code. r²SCAN+EpsX is a hybrid whose share of exact exchange is set by the crystal's calculated ε∞. These logs supplement a report on the compound, whose other calculations supply the inputs that aren't derived here.

S11, an ordered state, as relaxed in r²SCAN+rVV10 with no U, in fractional coordinates:
P1; a 6.274, b 7.906, c 8.341, α 68.9, β 78.9, γ 82.0
Mn 0.965 0.035 0.008
Ag 0.584 0.579 0.351
Ag 0.996 0.470 0.002
B 0.129 0.764 0.582
B 0.642 0.103 0.283
B 0.272 0.703 0.109
B 0.182 0.395 0.366
B 0.831 0.591 0.616
B 0.648 0.330 0.856
B 0.877 0.216 0.433
B 0.369 0.767 0.794
B 0.604 0.861 0.935
B 0.109 0.164 0.648
B 0.350 0.171 0.080
B 0.956 0.819 0.325
O 0.986 0.632 0.689
O 0.824 0.265 0.939
O 0.254 0.670 0.951
O 0.000 0.356 0.317
O 0.787 0.934 0.926
O 0.143 0.132 0.106
O 0.162 0.075 0.807
O 0.786 0.967 0.245
O 0.694 0.187 0.385
O 0.304 0.795 0.638
O 0.304 0.530 0.256
O 0.670 0.478 0.704
O 0.929 0.127 0.594
O 0.561 0.834 0.788
O 0.449 0.264 0.913
O 0.838 0.661 0.440
O 0.233 0.302 0.529
O 0.455 0.807 0.086
O 0.450 0.151 0.222
O 0.098 0.860 0.417
O 0.063 0.795 0.159
Mn has 6 O at 1.81–2.00 Å; Ag has 3 or 5 O at 2.15–2.59 Å; B has 3 or 4 O at 1.33–1.52 Å.
By those neighbours, no two Mn share an anion; no two Ag share an anion; the B polyhedra share corners with one another and form sheets. All the bonds between cations and anions together form a three-dimensional network.

A calculation below may use another cell or other axes, or relax the structure again.

## Magnetism of MnAg2B12O21, polymorph S11

These runs look for the magnetic ground state. They fix a Hubbard U, try several fillings of the open shells, and go on to compare spin orders where there are any to compare.

Starting structure, polymorph S11, as r²SCAN+rVV10 relaxed it
atoms  volume (Å³ an atom)
36     10.487

Our DFT code, linear response in r²SCAN+U, polymorph S11, in a first state, with U in = Ag 4.0 eV, Mn 4.0 eV, cell repeated 2×1×1
Crystal: 72 atoms, lattice volume = 755.082 Å³
Mn (atom 33 and its equivalents): n₀ = 4.8600, χ₀ = -0.3144 eV⁻¹, χ = -0.1124 eV⁻¹, U = 5.710 eV
Ag (atom 34 and its equivalents): n₀ = 9.9270, χ₀ = -0.0156 eV⁻¹, χ = -0.0140 eV⁻¹, U = 7.491 eV
Ag (atom 35 and its equivalents): n₀ = 9.9557, χ₀ = -0.0092 eV⁻¹, χ = -0.0084 eV⁻¹, U = 9.794 eV

Mean energy of the shell's filled levels (eV), polymorph S11, and the U at which r²SCAN+U meets HSE06: U in + (HSE06 − at U in) / (at U in + 1 − at U in)
element  measured from                      HSE06  at U in  at U in + 1  U (eV)
Ag       the mean of the filled O p levels  2.971  1.37     0.903        0.57

Our DFT code, linear response in r²SCAN+U, polymorph S11, in the lowest state of an earlier search, with U in = Ag 0.57 eV, Mn 5.71 eV, cell repeated 2×1×1
Crystal: 72 atoms, lattice volume = 755.082 Å³
Mn (atom 33 and its equivalents): n₀ = 4.8303, χ₀ = -0.2897 eV⁻¹, χ = -0.1067 eV⁻¹, U = 5.896 eV
Ag (atom 34 and its equivalents): n₀ = 9.8968, χ₀ = -0.0283 eV⁻¹, χ = -0.0240 eV⁻¹, U = 6.345 eV
Ag (atom 35 and its equivalents): n₀ = 9.9324, χ₀ = -0.0246 eV⁻¹, χ = -0.0207 eV⁻¹, U = 7.190 eV

Our DFT code, linear response in r²SCAN+U, polymorph S11, in the lowest state of an earlier search, with U in = Ag 6.77 eV, Mn 5.9 eV, cell repeated 2×1×1
Crystal: 72 atoms, lattice volume = 755.082 Å³
Mn (atom 33 and its equivalents): n₀ = 4.8245, χ₀ = -0.2825 eV⁻¹, χ = -0.1063 eV⁻¹, U = 5.869 eV
Ag (atom 34 and its equivalents): n₀ = 9.9426, χ₀ = -0.0105 eV⁻¹, χ = -0.0097 eV⁻¹, U = 8.519 eV
Ag (atom 35 and its equivalents): n₀ = 9.9648, χ₀ = -0.0062 eV⁻¹, χ = -0.0057 eV⁻¹, U = 11.390 eV

Mean energy of the shell's filled levels (eV), polymorph S11, and the U at which r²SCAN+U meets HSE06: U in + (HSE06 − at U in) / (at U in + 1 − at U in)
element  measured from                      HSE06  at U in  at U in + 1  U (eV)
Ag       the mean of the filled O p levels  2.971  0.075    -0.4         0.67

Our DFT code, linear response in r²SCAN+U, polymorph S11, in the lowest state of the search below, with U in = Ag 0.67 eV, Mn 5.87 eV, cell repeated 2×1×1
Crystal: 72 atoms, lattice volume = 755.082 Å³
Mn (atom 33 and its equivalents): n₀ = 4.8279, χ₀ = -0.2868 eV⁻¹, χ = -0.1061 eV⁻¹, U = 5.911 eV
Ag (atom 34 and its equivalents): n₀ = 9.8978, χ₀ = -0.0279 eV⁻¹, χ = -0.0237 eV⁻¹, U = 6.376 eV
Ag (atom 35 and its equivalents): n₀ = 9.9329, χ₀ = -0.0244 eV⁻¹, χ = -0.0206 eV⁻¹, U = 7.216 eV

U by element, polymorph S11. The U used comes from the state before the last search, as the mean over that element's sites, and the last column is how far it moves when recalculated in that search's lowest state
element  U used (eV)  from              change (eV)
Ag       0.67         matched to HSE06  6.13
Mn       5.87         linear response   0.04
Ag's change is to a value by linear response, so it mixes two definitions of U

Occupation-matrix control in r²SCAN+U, polymorph S11, Mn with 5 electrons: 5 of 5 starts converged, and the lowest 5 end within 1 meV an ion of each other
above lowest (eV an ion)  gap (eV)  moments (μB)
0.0000                    1.12      Mn +2.83 Ag -0.00,-0.01

Occupation-matrix control in r²SCAN+U, polymorph S11, Ag with 10 electrons: 1 of 1 starts converged (the shell has 1 high-spin filling), and the lowest 1 are listed
start                                     above lowest (eV an ion)  gap (eV)  moments (μB)
↑ z2 xz yz x2-y2 xy, ↓ z2 xz yz x2-y2 xy  0.0000                    1.12      Mn +2.83 Ag -0.00,-0.01

U-ramping in r²SCAN+U, polymorph S11
share of U  E (eV)        gap (eV)
0           -32957.44456  1.763
0.1         -32957.04523  1.719
0.2         -32956.65087  1.674
0.4         -32955.87814  1.569
0.6         -32955.12887  1.447
0.8         -32954.40649  1.305
1           -32953.71583  1.131

The routes to the ground state at that U, polymorph S11. Each is named for its start, which the run is free to leave. The fillings tried have the nominal charge's count of electrons, or one within an electron of it. Where none of them beat the state that the search began with, an element's lowest filling is that state's
route                          E (eV)        gap (eV)  moments (μB)
lowest of all                  -32953.71583  1.129     Mn +2.83 Ag -0.00,-0.01
each element's lowest filling  -32953.71582  1.125     Mn +2.83 Ag -0.00,-0.01
Our code's search              -32953.71583  1.129     Mn +2.83 Ag -0.00,-0.01
U-ramping                      -32953.71583  1.131     Mn +2.83 Ag -0.00,-0.01

The state that goes on, after relaxation of the cell and atoms in r²SCAN+U+D4, polymorph S11
state      atoms  volume (Å³ an atom)  space group  E (eV)        gap (eV)  moments (μB)
filling 1  36     10.706               P1           -32956.42994  0.382     O |m| 0.00 to 0.15 Mn +3.45 Ag -0.01,-0.41

The primitive cell to which the supercells and wavevectors below refer, and its spins, polymorph S11
a =   6.4077  -0.0314   0.0341  (Å; length 6.408)
b =   0.9735   7.6876  -0.1358  (Å; length 7.750)
c =   1.5759   2.7286   7.7778  (Å; length 8.392)
element  fractional position   moment (μB)
Mn       0.9701 0.0292 0.0054  +3.45
Ag       0.0443 0.4555 0.9573  -0.41

Collinear spin orders in r²SCAN+U, polymorph S11: the lowest 14 of 29, each against parallel spins in its own supercell (rows of the matrix on the primitive cell)
supercell    spins  above parallel (meV a primitive cell)  gap (eV)
100/010/001  ud     -16.868                                0.39
100/010/002  uddu   -16.775                                0.42
100/020/001  uddu   -16.434                                0.42
100/011/002  uddu   -16.166                                0.40
200/010/001  uddu   -12.744                                0.41
101/010/002  uddu   -12.666                                0.43
110/020/001  uddu   -12.142                                0.43
101/011/002  uddu   -12.060                                0.41
100/010/002  uuud   -8.517                                 0.41
100/020/001  uuud   -8.466                                 0.38
100/010/002  uudu   -8.433                                 0.39
100/011/002  uudu   -8.392                                 0.38
100/020/001  uudu   -8.390                                 0.39
100/011/002  uuud   -8.330                                 0.39

The order that is called the lowest from here on, polymorph S11
ud in 100/010/001

Heisenberg fit, E = −Σ J s·s′ over pairs of unit spins within 8.5 Å, polymorph S11: 29 orders, rms energy 9.425 meV, rms miss of an order that is left out 0.108 meV
pair   distance (Å)  pairs a cell  J (meV)         error (meV)
Ag–Ag  6.41–6.41     1             1.030           0.014
Ag–Ag  7.75–7.75     1             0.005           0.014
Ag–Ag  8.39–8.39     1             -0.002          0.014
Ag–Mn  3.28–3.28     1             -7.124          0.014
Ag–Mn  4.56–4.56     1             -0.272          0.014
Ag–Mn  6.45–6.45     1             -0.929          0.100
Ag–Mn  7.75–7.75     1             0.016           0.073
Ag–Mn  7.83–7.83     1             -0.029          0.014
Ag–Mn  7.87–7.87     1             not determined
Ag–Mn  7.97–7.97     1             not determined
Ag–Mn  8.25–8.25     1             -0.057          0.014
Mn–Mn  6.41–6.41     1             0.060           0.014
Mn–Mn  7.75–7.75     1             0.003           0.014
Mn–Mn  8.39–8.39     1             0.002           0.014

Our DFT code, HSE06, polymorph S11, the lowest order, run in supercell 100/010/002
Crystal: 72 atoms, lattice volume = 770.851 Å³
Magnetization: 6.0000 μB (218.0000 up, 212.0000 down)
Absolute magnetization: 10.4086 μB (∫|ρ↑−ρ↓|, with the PAW one-centre terms)
E sigma→0 (E₀):  -65788.113712 eV

Our DFT code, HSE06, polymorph S11, a rival (uddu in 100/010/002), run in supercell 100/010/002
Crystal: 72 atoms, lattice volume = 770.851 Å³
Magnetization: 0.0000 μB (215.0000 up, 215.0000 down)
Absolute magnetization: 10.4061 μB (∫|ρ↑−ρ↓|, with the PAW one-centre terms)
E sigma→0 (E₀):  -65788.113802 eV

That rival above the lowest order, polymorph S11. It is the closest among the orders that fit one supercell with the lowest, kept their moments before the hybrid and differ from it in the fitted pairs' alignments. The hybrid's difference is rounded to a hundredth of a meV
functional  meV a primitive cell
r²SCAN+U    0.094
HSE06       -0.050

Classical Monte Carlo on the fitted couplings, without anisotropy, polymorph S11. Those that aren't determined keep the damped fit's own values. The order parameter m is the root of the spins' share in their strongest wavevector, and the other columns are the largest cell's. χ is from the net moment's mean square with nothing subtracted, so in a cell with a net moment it grows with the cell
T (K)  m, 432 spins  m, 1280 spins  m, 4032 spins  C (k_B a spin)  χ (μB/T a spin)  net moment / saturation  wavevector
2.36   0.869         0.879          0.871          1.08            662              0.682                    0 0 0
3.13   0.814         0.828          0.826          1.21            447              0.646                    0 0 0
4.16   0.758         0.769          0.759          1.12            282              0.592                    0 0 0
5.14   0.643         0.689          0.645          1.19            165              0.502                    0 0 0
6.83   0.507         0.485          0.512          1.23            77.5             0.396                    0 0 0
9.06   0.318         0.240          0.167          1.25            1.37             0.057                    0 0 0.083
11.2   0.269         0.183          0.116          1.03            0.663            0.044                    0 0 0.083
14.9   0.228         0.144          0.088          0.87            0.272            0.032                    0 0.083 0.917

Peaks in that Monte Carlo, polymorph S11
spins  peak of m's variance (K)  maximum of smoothed C (K)  its height (k_B a spin)
432    7.09                      6.83                       1.24
1280   7.21                      6.36                       1.27
4032   7.83                      7.87                       1.45
peak of m's variance for 8 sets of couplings drawn from the fit's errors, each cooled through half as many temperatures, 432 spins (K): 5.48, 5.66, 7.04, 6.85, 5.71, 7.05, 6.91, 5.93
their standard deviation (K): 0.69
m at the lowest temperature (0.817 K), from the smallest cell to the largest: 0.956, 0.958, 0.956
the largest cell's strongest wavevector at the 34 temperatures below the peak: 0 0 0 at 34
its highest m there: 0.956

The lowest order after its own relaxation in r²SCAN+U+D4, polymorph S11
state         atoms  volume (Å³ an atom)  space group  E (eV)        gap (eV)  moments (μB)
lowest order  36     10.706               P1           -32956.42994  0.382     O |m| 0.00 to 0.15 Mn +3.45 Ag -0.01,-0.41



Our DFT code, the lowest of the runs with spin–orbit coupling, polymorph S11. Fully relativistic potentials give this energy a zero of its own.
r²SCAN+U gives a shell that isn't half full too little orbital moment, in an f shell by several times, so its orbital and total moments here are unreliable
Magnetization: |M| = 3.0043 μB,  M = (+1.6277, -2.4398, +0.6511) μB
E sigma→0 (E₀):  -32936.920285 eV
--- Hubbard shell moments (per corrected site; Tr N in electrons; μ in μ_B) ---
  shell 0 (Mn): Tr N=4.8816  μ_S=(+2.1772, -3.2725, +0.8691)  μ_L=(-0.0130, +0.0199, -0.0058)  μ=(+2.1642, -3.2526, +0.8633)
  shell 1 (Ag): Tr N=9.9026  μ_S=(-0.0038, +0.0062, -0.0014)  μ_L=(-0.0012, +0.0021, +0.0003)  μ=(-0.0051, +0.0083, -0.0012)
  shell 2 (Ag): Tr N=9.5215  μ_S=(-0.2216, +0.3381, -0.0873)  μ_L=(-0.0454, +0.0673, +0.0113)  μ=(-0.2671, +0.4054, -0.0760)

Our DFT code, high-frequency dielectric tensor by linear response in HSE06, polymorph S11, and the hybrid's share of exact exchange
  3.187    0.233    0.160
  0.233    2.880   -0.200
  0.160   -0.200    2.954
3 / trace = 3 / 9.021 = 0.333
Our DFT code warned that the k-mesh looks too coarse for this response.

On the structure relaxed in r2SCAN+EpsX+D4, polymorph S11 (36 atoms, P1, 10.489 Å³ an atom). The gaps are between the points of a coarse k-mesh, and so are upper limits
method and order                E (eV)        gap (eV)  net moment (μB)  moments (μB)
r2SCAN+EpsX+D4, lowest order    -32946.34819  3.508     3.0              O |m| 0.00 to 0.10 Mn +3.27 Ag -0.00,-0.54
r2SCAN+EpsX+D4, parallel spins  -32946.35571  3.537     5.0              O |m| 0.00 to 0.17 Mn +3.27 Ag +0.00,+0.54
HSE06+D4, lowest order          -32898.87242  1.408     3.0              Mn +3.19 Ag -0.00,-0.48

The lowest order's own cell after that relaxation, and its moments over 0.3 μB, polymorph S11
a =   6.3867  -0.0458  -0.0118  (Å; length 6.387)
b =   0.9531   7.5795  -0.0630  (Å; length 7.639)
c =   1.5091   2.7679   7.7682  (Å; length 8.383)
element  fractional position   moment (μB)
Mn       0.9692 0.0338 0.0065  +3.27
Ag       0.0428 0.4582 0.9564  -0.54

### Limits

An order is the lowest only among the collinear ones that were tried, and on the one state of the open shells that they started from. Any temperature is for classical spins with fitted couplings. For an open f shell that isn't half filled, those leave out the shell's large anisotropy, and the temperature is no prediction.

## Charges and bonding of MnAg2B12O21 in polymorph S11

It is one ordered structure, in space group P1.

Bader's analysis divides space at the surfaces across which the electron density has no gradient, so that each nucleus has a basin. The basins were found in the density of all electrons, rebuilt from the projector-augmented waves, with the weights of Yu and Trinkle in critic2. The smooth valence density was then added up in them, since a grid can't resolve the cusps at the nuclei.

The cell has 36 atoms, and these vectors in Å, which fix the axes x, y and z and all fractional coordinates: a₁ = (6.2733, 0.0435, 0.0237); a₂ = (1.0435, 7.8366, -0.0548); a₃ = (1.5633, 2.8774, 7.6711). The density is that of r²SCAN+rVV10 in VASP at 600 eV, on a 3×3×2 mesh of k-points, and is tabulated on a grid of 108×144×144 points. A Hubbard U − J of 1.6 eV on the d shell of Mn is added, as calculated in VASP for this composition, chosen within the range tried to match HSE06's moment, and the structure is kept as it was relaxed, without a U and with the relaxation's own spins. The spins are parallel, as in the relaxation, which need not be the lowest order.

```
       N       E                     dE             d eps       ncg     rms          rms(c)
DAV:   1     0.399792539063E+04    0.39979E+04   -0.11464E+05  6648   0.189E+03
DAV:   2     0.190109826173E+03   -0.38078E+04   -0.35430E+04  8360   0.101E+03
DAV:   3    -0.414172639584E+03   -0.60428E+03   -0.57583E+03 10576   0.380E+02
DAV:   4    -0.460347162702E+03   -0.46175E+02   -0.44797E+02 11224   0.126E+02
DAV:   5    -0.462750084544E+03   -0.24029E+01   -0.23214E+01  9856   0.234E+01
DAV:   6    -0.462997368762E+03   -0.24728E+00   -0.24323E+00 10856   0.887E+00    0.407E+01
DAV:   7    -0.351731692375E+03    0.11127E+03   -0.88797E+01 10328   0.788E+01    0.323E+01
DAV:   8    -0.348505104302E+03    0.32266E+01   -0.12072E+02 10752   0.723E+01    0.194E+01
DAV:   9    -0.344033325198E+03    0.44718E+01   -0.13286E+01 10800   0.326E+01    0.115E+01
DAV:  10    -0.343410208294E+03    0.62312E+00   -0.32224E+00 11128   0.251E+01    0.743E+00
DAV:  11    -0.343381080091E+03    0.29128E-01   -0.19825E+00 10432   0.193E+01    0.269E+00
DAV:  12    -0.343455971697E+03   -0.74892E-01   -0.38796E-01 10776   0.604E+00    0.177E+00
DAV:  13    -0.343443387845E+03    0.12584E-01   -0.19444E-01 10264   0.721E+00    0.652E-01
DAV:  14    -0.343449555012E+03   -0.61672E-02   -0.37358E-02 11088   0.225E+00    0.298E-01
DAV:  15    -0.343449842032E+03   -0.28702E-03   -0.48496E-03 10504   0.116E+00    0.179E-01
DAV:  16    -0.343450526173E+03   -0.68414E-03   -0.17486E-03 10032   0.467E-01    0.737E-02
DAV:  17    -0.343450634662E+03   -0.10849E-03   -0.27780E-04 10800   0.191E-01    0.395E-02
DAV:  18    -0.343450664837E+03   -0.30175E-04   -0.96923E-05  9640   0.879E-02    0.224E-02
DAV:  19    -0.343450666507E+03   -0.16697E-05   -0.14435E-05  4392   0.493E-02
   1 F= -.34345067E+03 E0= -.34345067E+03  d E =-.172986E-56  mag=     3.0000
```

This is critic2's table, with the atoms in order of atomic number. Volumes are in bohr³, each of 0.14818 Å³. The last column has the valence electrons in each basin, and the columns cp, ncp and mult, which label the sites, aren't used. Nor are Pop and Lap, the sums of the whole density and its Laplacian, which the cusps spoil.

```
* Integrated atomic properties
# Integrable properties 1 to 4
# Id   cp   ncp   Name  Z   mult     Volume            Pop             Lap          electrons
  1    1    1      B    5   --   1.09920164E+01  2.59024742E+00 -1.60448508E-02  5.89291173E-01
  2    2    2      B    5   --   1.07693003E+01  2.57087056E+00  4.95547584E-02  5.78636123E-01
  3    3    3      B    5   --   7.80854024E+00  2.55185983E+00  5.35041470E-02  5.58624217E-01
  4    4    4      B    5   --   1.00606504E+01  2.58527513E+00 -3.10731787E-03  5.94505734E-01
  5    5    5      B    5   --   1.06069933E+01  2.58869490E+00  1.72422766E-02  5.93764263E-01
  6    6    6      B    5   --   1.09246070E+01  2.57671065E+00  8.34021683E-04  5.83499115E-01
  7    7    7      B    5   --   1.04578574E+01  2.57933245E+00 -5.22181396E-03  5.85648843E-01
  8    8    8      B    5   --   9.71845135E+00  2.57466485E+00 -5.54418694E-02  5.82781710E-01
  9    9    9      B    5   --   1.12368565E+01  2.59410348E+00 -1.10471679E-01  6.00344848E-01
  10   10   10     B    5   --   1.09825492E+01  2.59190831E+00  2.09739171E-02  5.98994759E-01
  11   11   11     B    5   --   1.03392503E+01  2.57675628E+00  1.94554133E-02  5.85151699E-01
  12   12   12     B    5   --   7.93372459E+00  2.55643013E+00  8.17264365E-03  5.60330051E-01
  13   13   13     O    8   --   1.04671681E+02  9.59101364E+00 -7.92537495E-02  7.59959219E+00
  14   14   14     O    8   --   8.96693034E+01  9.40451477E+00  3.80943015E-02  7.39126785E+00
  15   15   15     O    8   --   9.28564132E+01  9.57367142E+00  8.98066738E-02  7.58831481E+00
  16   16   16     O    8   --   8.89331295E+01  9.61371850E+00 -1.20807581E-02  7.60197858E+00
  17   17   17     O    8   --   9.99829484E+01  9.38620661E+00 -1.77867674E-01  7.38366920E+00
  18   18   18     O    8   --   8.50300761E+01  9.38917307E+00  2.48663179E-01  7.39653267E+00
  19   19   19     O    8   --   9.73110977E+01  9.33087700E+00 -6.30079568E-02  7.34264369E+00
  20   20   20     O    8   --   8.49782247E+01  9.52474874E+00 -4.57560659E-02  7.52241549E+00
  21   21   21     O    8   --   1.12818094E+02  9.62209450E+00 -1.20091282E-01  7.61449301E+00
  22   22   22     O    8   --   1.15057588E+02  9.63125203E+00  8.98039245E-02  7.62352145E+00
  23   23   23     O    8   --   9.11122555E+01  9.56982975E+00  2.46737736E-02  7.55541228E+00
  24   24   24     O    8   --   1.08757596E+02  9.60644795E+00  1.40587664E-02  7.61324470E+00
  25   25   25     O    8   --   1.06598040E+02  9.59515863E+00  1.15569461E-04  7.60945404E+00
  26   26   26     O    8   --   1.14695338E+02  9.59577833E+00  6.51777280E-02  7.61158603E+00
  27   27   27     O    8   --   1.14173684E+02  9.60017460E+00  1.88937495E-02  7.61592414E+00
  28   28   28     O    8   --   8.64379305E+01  9.53741271E+00  7.59723220E-03  7.55555205E+00
  29   29   29     O    8   --   1.17891145E+02  9.60071903E+00 -4.33440737E-04  7.60334077E+00
  30   30   30     O    8   --   9.39027510E+01  9.60279776E+00 -6.69433041E-02  7.60298873E+00
  31   31   31     O    8   --   1.08601317E+02  9.60642166E+00  1.65525836E-03  7.61548393E+00
  32   32   32     O    8   --   1.00866998E+02  9.61532538E+00  2.46890408E-02  7.61252422E+00
  33   33   33     O    8   --   7.65919932E+01  9.47486034E+00 -6.69110485E-02  7.47700299E+00
  34   34   34     Mn   25  --   4.46530741E+01  2.37535069E+01  2.03433866E-01  1.29070337E+01
  35   35   35     Ag   47  --   1.48593552E+02  4.48902109E+01  2.59793123E-02  1.82828055E+01
  36   36   36     Ag   47  --   1.41759042E+02  4.46952794E+01 -1.99746741E-01  1.82616452E+01
------------------------------------------------------------------------------------------------
  Sum                            2.54777407E+03  3.44748048E+02 -7.32930383E-12  2.15000000E+02
```

critic2 took 7.3 s, reading the grids included, with 16 threads (Intel(R) Xeon(R) Processor @ 2.80GHz).

The basins hold 215.000 of the cell's 215 valence electrons, and fill 377.54 of its 377.54 Å³. An atom's charge is the valence count that the calculation gives it, less the electrons N in its basin. Its radius is that of a sphere of the basin's volume.

The moments are sums of VASP's spin density in soft-edged spheres round the atoms, as large as can be without overlapping (radii Mn 0.82 Å). They miss the spin between the spheres, so they can lie below VASP's projected moments.

| Site | Atoms | Fractional position | Valence | N | Charge (e) | Volume (Å³) | Radius (Å) | Moment in a sphere (μB) |
| --- | --- | --- | --- | --- | --- | --- | --- | --- |
| Mn | 1 | 0.965 0.035 0.008 | 15 | 12.907 | +2.093 | 6.62 | 1.16 | +2.47 |
| Ag1 | 1 | 0.584 0.579 0.351 | 19 | 18.283 | +0.717 | 22.02 | 1.74 | 0.00 |
| Ag2 | 1 | 0.996 0.470 0.002 | 19 | 18.262 | +0.738 | 21.01 | 1.71 | 0.00 |
| B1 | 1 | 0.129 0.764 0.582 | 3 | 0.589 | +2.411 | 1.63 | 0.73 | 0.00 |
| B2 | 1 | 0.642 0.103 0.283 | 3 | 0.579 | +2.421 | 1.60 | 0.72 | 0.00 |
| B3 | 1 | 0.272 0.703 0.109 | 3 | 0.559 | +2.441 | 1.16 | 0.65 | 0.00 |
| B4 | 1 | 0.182 0.395 0.366 | 3 | 0.595 | +2.405 | 1.49 | 0.71 | 0.00 |
| B5 | 1 | 0.831 0.591 0.616 | 3 | 0.594 | +2.406 | 1.57 | 0.72 | 0.00 |
| B6 | 1 | 0.648 0.330 0.856 | 3 | 0.584 | +2.417 | 1.62 | 0.73 | 0.00 |
| B7 | 1 | 0.877 0.216 0.433 | 3 | 0.586 | +2.414 | 1.55 | 0.72 | 0.00 |
| B8 | 1 | 0.369 0.767 0.794 | 3 | 0.583 | +2.417 | 1.44 | 0.70 | 0.00 |
| B9 | 1 | 0.604 0.861 0.935 | 3 | 0.600 | +2.400 | 1.67 | 0.74 | 0.00 |
| B10 | 1 | 0.109 0.164 0.648 | 3 | 0.599 | +2.401 | 1.63 | 0.73 | 0.00 |
| B11 | 1 | 0.350 0.171 0.080 | 3 | 0.585 | +2.415 | 1.53 | 0.72 | 0.00 |
| B12 | 1 | 0.956 0.819 0.325 | 3 | 0.560 | +2.440 | 1.18 | 0.65 | 0.00 |
| O1 | 1 | 0.986 0.632 0.689 | 6 | 7.600 | -1.600 | 15.51 | 1.55 | 0.00 |
| O2 | 1 | 0.824 0.265 0.939 | 6 | 7.391 | -1.391 | 13.29 | 1.47 | +0.02 |
| O3 | 1 | 0.254 0.670 0.951 | 6 | 7.588 | -1.588 | 13.76 | 1.49 | 0.00 |
| O4 | 1 | 0.000 0.356 0.317 | 6 | 7.602 | -1.602 | 13.18 | 1.47 | 0.00 |
| O5 | 1 | 0.787 0.934 0.926 | 6 | 7.384 | -1.384 | 14.82 | 1.52 | +0.05 |
| O6 | 1 | 0.143 0.132 0.106 | 6 | 7.396 | -1.396 | 12.60 | 1.44 | +0.01 |
| O7 | 1 | 0.162 0.075 0.807 | 6 | 7.343 | -1.343 | 14.42 | 1.51 | +0.01 |
| O8 | 1 | 0.786 0.967 0.245 | 6 | 7.522 | -1.522 | 12.59 | 1.44 | -0.01 |
| O9 | 1 | 0.694 0.187 0.385 | 6 | 7.614 | -1.614 | 16.72 | 1.59 | 0.00 |
| O10 | 1 | 0.304 0.795 0.638 | 6 | 7.623 | -1.623 | 17.05 | 1.60 | 0.00 |
| O11 | 1 | 0.304 0.530 0.257 | 6 | 7.555 | -1.555 | 13.50 | 1.48 | 0.00 |
| O12 | 1 | 0.670 0.478 0.704 | 6 | 7.613 | -1.613 | 16.12 | 1.57 | 0.00 |
| O13 | 1 | 0.929 0.127 0.594 | 6 | 7.609 | -1.609 | 15.80 | 1.56 | 0.00 |
| O14 | 1 | 0.561 0.834 0.788 | 6 | 7.612 | -1.612 | 17.00 | 1.59 | 0.00 |
| O15 | 1 | 0.449 0.264 0.913 | 6 | 7.616 | -1.616 | 16.92 | 1.59 | 0.00 |
| O16 | 1 | 0.838 0.661 0.440 | 6 | 7.556 | -1.556 | 12.81 | 1.45 | 0.00 |
| O17 | 1 | 0.233 0.302 0.529 | 6 | 7.603 | -1.603 | 17.47 | 1.61 | 0.00 |
| O18 | 1 | 0.455 0.807 0.086 | 6 | 7.603 | -1.603 | 13.91 | 1.49 | +0.01 |
| O19 | 1 | 0.450 0.151 0.222 | 6 | 7.615 | -1.615 | 16.09 | 1.57 | 0.00 |
| O20 | 1 | 0.098 0.860 0.417 | 6 | 7.612 | -1.612 | 14.95 | 1.53 | 0.00 |
| O21 | 1 | 0.063 0.795 0.159 | 6 | 7.477 | -1.477 | 11.35 | 1.39 | -0.01 |

For an error bar the charges were found again in r²SCAN+U with lighter settings: 500 eV, a 2×2×2 mesh, a grid of 90×120×120 points and no rVV10.

```
* Integrated atomic properties
# Integrable properties 1 to 4
# Id   cp   ncp   Name  Z   mult     Volume            Pop             Lap          electrons
  1    1    1      B    5   --   1.11963699E+01  2.58863843E+00  9.88091238E-02  5.99821765E-01
  2    2    2      B    5   --   1.09898431E+01  2.58635304E+00  9.99067732E-02  5.88785277E-01
  3    3    3      B    5   --   7.90816090E+00  2.55536274E+00 -6.63372736E-02  5.65934879E-01
  4    4    4      B    5   --   1.02571936E+01  2.59563820E+00  7.18736252E-02  6.05353116E-01
  5    5    5      B    5   --   1.08066296E+01  2.61069324E+00  1.10480898E-01  6.04937459E-01
  6    6    6      B    5   --   1.11541720E+01  2.58154578E+00  3.41942400E-03  5.94449073E-01
  7    7    7      B    5   --   1.06507033E+01  2.61051120E+00  1.10621052E-01  5.96144565E-01
  8    8    8      B    5   --   9.91911558E+00  2.58836691E+00  3.38775112E-02  5.93448232E-01
  9    9    9      B    5   --   1.14531184E+01  2.60003792E+00  1.27671997E-01  6.11158070E-01
  10   10   10     B    5   --   1.11928436E+01  2.60093709E+00  5.23535764E-02  6.10026719E-01
  11   11   11     B    5   --   1.05471128E+01  2.58110991E+00 -1.11993095E-02  5.95912524E-01
  12   12   12     B    5   --   8.02645126E+00  2.57110179E+00  5.83865762E-02  5.67663182E-01
  13   13   13     O    8   --   1.04581239E+02  9.58407109E+00  2.48888685E-01  7.59338122E+00
  14   14   14     O    8   --   8.95560954E+01  9.40221362E+00 -2.02231719E-01  7.38619759E+00
  15   15   15     O    8   --   9.27881535E+01  9.60688599E+00 -8.55778815E-01  7.58375247E+00
  16   16   16     O    8   --   8.88252783E+01  9.69467902E+00 -1.24396147E-02  7.59571215E+00
  17   17   17     O    8   --   9.98519661E+01  9.45720302E+00  6.28563554E-01  7.37725239E+00
  18   18   18     O    8   --   8.48913183E+01  9.38476363E+00  2.02904723E-01  7.38959946E+00
  19   19   19     O    8   --   9.71318982E+01  9.32876812E+00  1.37517434E-01  7.33502054E+00
  20   20   20     O    8   --   8.49335110E+01  9.50485145E+00 -3.03526975E-01  7.51755212E+00
  21   21   21     O    8   --   1.12765506E+02  9.56930160E+00  2.79098491E-03  7.60822060E+00
  22   22   22     O    8   --   1.14971197E+02  9.57915727E+00  2.29061904E-02  7.61736046E+00
  23   23   23     O    8   --   9.10618229E+01  9.52101466E+00  8.74238484E-02  7.55174393E+00
  24   24   24     O    8   --   1.08575779E+02  9.57472047E+00 -7.34884455E-01  7.60645940E+00
  25   25   25     O    8   --   1.06498559E+02  9.56897857E+00 -3.65663145E-01  7.60256168E+00
  26   26   26     O    8   --   1.14536177E+02  9.56785733E+00 -1.02636289E-01  7.60476212E+00
  27   27   27     O    8   --   1.14031650E+02  9.56301726E+00 -2.28540009E-02  7.60884799E+00
  28   28   28     O    8   --   8.63552903E+01  9.52093038E+00 -1.89538865E-01  7.55101912E+00
  29   29   29     O    8   --   1.17881692E+02  9.59433530E+00 -4.87957665E-02  7.59673607E+00
  30   30   30     O    8   --   9.37684653E+01  9.65535910E+00 -8.79386877E-02  7.59745245E+00
  31   31   31     O    8   --   1.08483370E+02  9.57427072E+00 -1.13136946E-01  7.60905028E+00
  32   32   32     O    8   --   1.00772729E+02  9.69757174E+00 -1.89977871E-01  7.60620885E+00
  33   33   33     O    8   --   7.65699422E+01  9.45615429E+00  9.81447073E-01  7.47263285E+00
  34   34   34     Mn   25  --   4.47943212E+01  2.71223482E+01 -6.84445462E-01  1.29171622E+01
  35   35   35     Ag   47  --   1.48349853E+02  4.45579842E+01  6.46819475E-01  1.82793469E+01
  36   36   36     Ag   47  --   1.41696541E+02  4.45076710E+01  2.64722670E-01  1.82583339E+01
------------------------------------------------------------------------------------------------
  Sum                            2.54777407E+03  3.47664404E+02 -1.46200274E-11  2.15000002E+02
```

critic2 took 3.5 s, reading the grids included, with 16 threads (AMD EPYC).

Then they were found with those settings in the hybrid HSE06, with no U.

```
       N       E                     dE             d eps       ncg     rms          rms(c)
DAV:   1    -0.327968867116E+03   -0.32797E+03   -0.27436E+00  6136   0.175E+01    0.142E+00
DAV:   2    -0.327969764329E+03   -0.89721E-03   -0.23685E-01  7200   0.907E+00    0.954E-01
DAV:   3    -0.327964146275E+03    0.56181E-02   -0.51432E-02  7064   0.358E+00    0.607E-01
DAV:   4    -0.327961812117E+03    0.23342E-02   -0.14796E-02  6724   0.128E+00    0.348E-01
DAV:   5    -0.327961085088E+03    0.72703E-03   -0.11758E-03  2600   0.801E-01    0.239E-01
DAV:   6    -0.327960862170E+03    0.22292E-03   -0.25919E-03  3424   0.584E-01    0.174E-01
DAV:   7    -0.327960872154E+03   -0.99839E-05   -0.23245E-03  3152   0.361E-01    0.122E-01
DAV:   8    -0.327960826089E+03    0.46064E-04   -0.47419E-04  2156   0.364E-01    0.915E-02
DAV:   9    -0.327960795231E+03    0.30858E-04   -0.36058E-04  2068   0.277E-01    0.687E-02
DAV:  10    -0.327960789783E+03    0.54481E-05   -0.31544E-04  2080   0.305E-01    0.517E-02
DAV:  11    -0.327960802610E+03   -0.12827E-04   -0.30755E-04  2072   0.248E-01    0.392E-02
DAV:  12    -0.327960820392E+03   -0.17782E-04   -0.24098E-04  2060   0.285E-01    0.299E-02
DAV:  13    -0.327960840341E+03   -0.19949E-04   -0.21974E-04  2056   0.216E-01    0.230E-02
DAV:  14    -0.327960859310E+03   -0.18969E-04   -0.18064E-04  2048   0.248E-01
   1 F= -.32796086E+03 E0= -.32796086E+03  d E =-.264260E-15  mag=     3.0000
```

```
* Integrated atomic properties
# Integrable properties 1 to 4
# Id   cp   ncp   Name  Z   mult     Volume            Pop             Lap          electrons
  1    1    1      B    5   --   1.14752281E+01  2.60415600E+00  9.89346243E-02  6.15209134E-01
  2    2    2      B    5   --   1.12688572E+01  2.60176925E+00  9.90185789E-02  6.04062607E-01
  3    3    3      B    5   --   8.14606078E+00  2.57573688E+00 -5.71884751E-02  5.86214042E-01
  4    4    4      B    5   --   1.04938223E+01  2.61071123E+00  7.15043535E-02  6.20362100E-01
  5    5    5      B    5   --   1.10540727E+01  2.62575907E+00  1.09054119E-01  6.19914796E-01
  6    6    6      B    5   --   1.14189581E+01  2.59611316E+00  4.39831783E-03  6.08930950E-01
  7    7    7      B    5   --   1.09025490E+01  2.62536163E+00  1.26835024E-01  6.10889724E-01
  8    8    8      B    5   --   1.01671023E+01  2.60397508E+00  3.58613955E-02  6.08949641E-01
  9    9    9      B    5   --   1.17207426E+01  2.61508719E+00  1.29515078E-01  6.26079743E-01
  10   10   10     B    5   --   1.14383971E+01  2.61524382E+00  5.10404266E-02  6.24240324E-01
  11   11   11     B    5   --   1.07861976E+01  2.59571053E+00  1.32501516E-02  6.10402167E-01
  12   12   12     B    5   --   8.25996945E+00  2.59086912E+00  3.85743069E-02  5.87324194E-01
  13   13   13     O    8   --   1.04588984E+02  9.57624929E+00  2.61484341E-01  7.58540573E+00
  14   14   14     O    8   --   8.95078013E+01  9.40101939E+00 -1.76376141E-01  7.38526340E+00
  15   15   15     O    8   --   9.27246350E+01  9.59964250E+00 -8.48846656E-01  7.57657134E+00
  16   16   16     O    8   --   8.87815479E+01  9.68699436E+00  1.50815014E-02  7.58799771E+00
  17   17   17     O    8   --   9.98410868E+01  9.45561793E+00  5.63711867E-01  7.37635199E+00
  18   18   18     O    8   --   8.48359430E+01  9.38519893E+00  1.46482136E-01  7.39001435E+00
  19   19   19     O    8   --   9.68917359E+01  9.32438822E+00  1.31800716E-01  7.33050986E+00
  20   20   20     O    8   --   8.47608288E+01  9.49827539E+00 -2.64661645E-01  7.51102999E+00
  21   21   21     O    8   --   1.12765092E+02  9.56047019E+00  5.11723792E-02  7.59938123E+00
  22   22   22     O    8   --   1.14969470E+02  9.56963587E+00  2.85638679E-02  7.60760246E+00
  23   23   23     O    8   --   9.11391550E+01  9.51576096E+00  7.34806044E-02  7.54629855E+00
  24   24   24     O    8   --   1.08612279E+02  9.56727441E+00 -7.41556949E-01  7.59880407E+00
  25   25   25     O    8   --   1.06363688E+02  9.55947460E+00 -3.67973113E-01  7.59296967E+00
  26   26   26     O    8   --   1.14543343E+02  9.55970227E+00 -1.11713310E-01  7.59673627E+00
  27   27   27     O    8   --   1.14087891E+02  9.55470727E+00 -2.26411337E-02  7.60094290E+00
  28   28   28     O    8   --   8.62694546E+01  9.51498638E+00 -1.90605465E-01  7.54483204E+00
  29   29   29     O    8   --   1.18011790E+02  9.58625625E+00 -5.25209824E-02  7.58857822E+00
  30   30   30     O    8   --   9.38102816E+01  9.64811880E+00 -1.13634353E-01  7.59030706E+00
  31   31   31     O    8   --   1.08395622E+02  9.56547856E+00 -1.05967856E-01  7.60038441E+00
  32   32   32     O    8   --   1.00722442E+02  9.68855535E+00 -1.99218952E-01  7.59704067E+00
  33   33   33     O    8   --   7.64869478E+01  9.45029570E+00  9.48579049E-01  7.46683390E+00
  34   34   34     Mn   25  --   4.48300447E+01  2.70978876E+01 -6.15066576E-01  1.28918489E+01
  35   35   35     Ag   47  --   1.46980544E+02  4.45429379E+01  6.09963556E-01  1.82645956E+01
  36   36   36     Ag   47  --   1.40721504E+02  4.44953007E+01  2.59665215E-01  1.82471219E+01
------------------------------------------------------------------------------------------------
  Sum                            2.54777407E+03  3.47664722E+02 -2.84045010E-12  2.15000002E+02
```

The error bar is the root of the sum of the squares of the two changes in each element's mean. It covers the settings and the choice between these two functionals, and not the choice of how to divide space.

| Element | First run (e) | Lighter settings (e) | HSE06 (e) | ± |
| --- | --- | --- | --- | --- |
| Mn | +2.093 | +2.083 | +2.108 | 0.027 |
| Ag | +0.728 | +0.731 | +0.744 | 0.013 |
| B | +2.416 | +2.406 | +2.390 | 0.019 |
| O | -1.549 | -1.543 | -1.537 | 0.009 |

Hirshfeld's rule divides space otherwise. It shares the density at each point among the atoms in proportion to their free, neutral densities, and usually gives smaller charges. Here it was applied to the smooth valence density of the first run.

```
* Integrated atomic properties
# Integrable properties 1 to 4
# Id   cp   ncp   Name  Z   mult     Volume            Pop             Lap          electrons
  1    1    1      B    5   --   8.33782426E+01  4.69434291E+00  4.19174181E+00  2.71476055E+00
  2    2    2      B    5   --   8.34016492E+01  4.66862925E+00  4.27085242E+00  2.69872897E+00
  3    3    3      B    5   --   6.01401035E+01  4.75677041E+00  4.76056245E+00  2.78232112E+00
  4    4    4      B    5   --   7.18063365E+01  4.70544474E+00  4.24457188E+00  2.73607884E+00
  5    5    5      B    5   --   7.54624148E+01  4.69624607E+00  4.18617783E+00  2.72295083E+00
  6    6    6      B    5   --   8.42220570E+01  4.69672307E+00  4.20256860E+00  2.72592727E+00
  7    7    7      B    5   --   7.79033819E+01  4.68487204E+00  4.22823107E+00  2.71270759E+00
  8    8    8      B    5   --   7.69990706E+01  4.70200330E+00  4.29135829E+00  2.73134186E+00
  9    9    9      B    5   --   8.17246124E+01  4.72622412E+00  4.19607921E+00  2.75437381E+00
  10   10   10     B    5   --   8.13998298E+01  4.69455907E+00  4.18058292E+00  2.72319193E+00
  11   11   11     B    5   --   7.44422674E+01  4.70587446E+00  4.30062053E+00  2.73596361E+00
  12   12   12     B    5   --   5.94741211E+01  4.74546706E+00  4.73617524E+00  2.76890791E+00
  13   13   13     O    8   --   5.80910594E+01  8.19369961E+00 -2.86118476E+00  6.18922491E+00
  14   14   14     O    8   --   5.26234466E+01  8.27492088E+00 -2.46601389E+00  6.25704484E+00
  15   15   15     O    8   --   5.35548200E+01  8.21071933E+00 -2.85119591E+00  6.21384941E+00
  16   16   16     O    8   --   5.21977193E+01  8.21652309E+00 -2.87330089E+00  6.19194111E+00
  17   17   17     O    8   --   5.93468244E+01  8.28332562E+00 -2.34067193E+00  6.27569254E+00
  18   18   18     O    8   --   5.34693871E+01  8.27498900E+00 -2.39159465E+00  6.27688984E+00
  19   19   19     O    8   --   5.95866055E+01  8.24099316E+00 -2.35365768E+00  6.24790065E+00
  20   20   20     O    8   --   4.99236405E+01  8.19033676E+00 -2.95166899E+00  6.17971015E+00
  21   21   21     O    8   --   6.27475515E+01  8.21401558E+00 -2.85275088E+00  6.19142946E+00
  22   22   22     O    8   --   6.35761237E+01  8.22417558E+00 -2.85540474E+00  6.20177861E+00
  23   23   23     O    8   --   5.28000651E+01  8.22949603E+00 -2.83492601E+00  6.20334186E+00
  24   24   24     O    8   --   6.05580132E+01  8.20611799E+00 -2.86807898E+00  6.19883287E+00
  25   25   25     O    8   --   6.04467817E+01  8.19046571E+00 -2.81495210E+00  6.19087799E+00
  26   26   26     O    8   --   6.53977150E+01  8.21363564E+00 -2.77007695E+00  6.21612645E+00
  27   27   27     O    8   --   6.39941540E+01  8.19968953E+00 -2.81072376E+00  6.20130093E+00
  28   28   28     O    8   --   5.02443225E+01  8.18796688E+00 -2.84518848E+00  6.19452745E+00
  29   29   29     O    8   --   6.69306082E+01  8.21351685E+00 -2.77996360E+00  6.20272323E+00
  30   30   30     O    8   --   5.43449939E+01  8.23428857E+00 -2.86872753E+00  6.22288462E+00
  31   31   31     O    8   --   6.01984941E+01  8.20114521E+00 -2.89776225E+00  6.19605266E+00
  32   32   32     O    8   --   5.86594912E+01  8.23137538E+00 -2.80144834E+00  6.21531207E+00
  33   33   33     O    8   --   4.80171191E+01  8.19424187E+00 -2.87743657E+00  6.18983385E+00
  34   34   34     Mn   25  --   1.01380437E+02  2.53518502E+01  4.11013832E+00  1.44845787E+01
  35   35   35     Ag   47  --   1.68753089E+02  4.52349166E+01  9.90098782E-01  1.86266880E+01
  36   36   36     Ag   47  --   1.60577519E+02  4.50584860E+01  1.07696952E+00  1.86242032E+01
------------------------------------------------------------------------------------------------
  Sum                            2.54777407E+03  3.44748048E+02  3.06517034E-11  2.15000000E+02
```

critic2 took 20.2 s, reading the grids included, with 16 threads (Intel(R) Xeon(R) Processor @ 2.80GHz).

| Element | Valence | Mean N | Hirshfeld charge (e) | Bader charge (e) |
| --- | --- | --- | --- | --- |
| Mn | 15 | 14.485 | +0.515 | +2.093 |
| Ag | 19 | 18.625 | +0.375 | +0.728 |
| B | 3 | 2.734 | +0.266 | +2.416 |
| O | 6 | 6.212 | -0.212 | -1.549 |

The nominal charges are oxidation states that were assumed with the composition, and not calculated, so they need not be this structure's. Against them the mean Bader charges are Mn +2.09 for +2 (105%), Ag +0.73 for +2 (36%), B +2.42 for +3 (81%) and O -1.55 for -2 (77%).

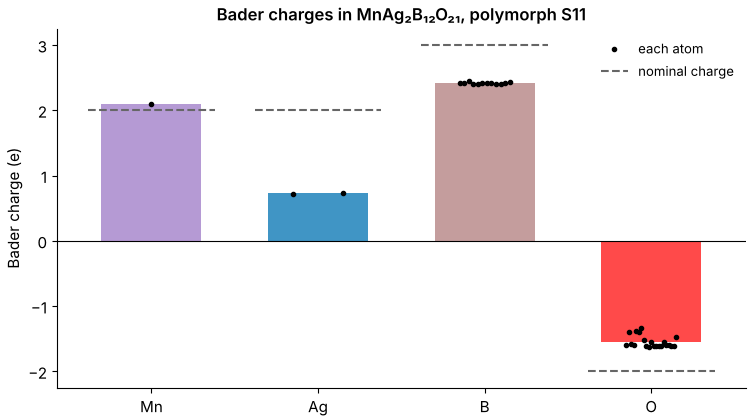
The Bader charge of each atom (dots) and each element's mean (bars), with the assumed nominal charges (dashed).

Neighbours are pairs with no third atom in the sphere that they span, and within 1.2 times either atom's nearest distance, with each distance scaled by the two covalent radii. A contact with under a fifth of the density of the densest one between the same elements is left out, as is one whose line dips twice. Along each pair's straight line the density of all electrons was interpolated, and its least value found. That lies close to the bond critical point of an unbent bond. It is low where closed shells touch, and higher where electrons are shared. Its place divides the distance into two radii.

| Pair | Distance (Å) | In the cell | Least density (e/Å³) | First radius (Å) | Second radius (Å) |
| --- | --- | --- | --- | --- | --- |
| B9–O5 | 1.334 | 1 | 1.524 | 0.44 | 0.89 |
| B11–O6 | 1.337 | 1 | 1.554 | 0.44 | 0.90 |
| B10–O7 | 1.345 | 1 | 1.539 | 0.44 | 0.90 |
| B1–O20 | 1.350 | 1 | 1.494 | 0.45 | 0.90 |
| B2–O19 | 1.351 | 1 | 1.455 | 0.45 | 0.91 |
| B4–O11 | 1.352 | 1 | 1.471 | 0.45 | 0.91 |
| B6–O15 | 1.353 | 1 | 1.480 | 0.45 | 0.91 |
| B6–O2 | 1.355 | 1 | 1.480 | 0.45 | 0.91 |
| B1–O10 | 1.357 | 1 | 1.440 | 0.45 | 0.91 |
| B7–O13 | 1.357 | 1 | 1.484 | 0.45 | 0.91 |
| B7–O9 | 1.358 | 1 | 1.434 | 0.45 | 0.91 |
| B5–O12 | 1.360 | 1 | 1.444 | 0.45 | 0.91 |
| B2–O9 | 1.361 | 1 | 1.399 | 0.45 | 0.91 |
| B5–O16 | 1.369 | 1 | 1.417 | 0.45 | 0.92 |
| B4–O17 | 1.370 | 1 | 1.434 | 0.45 | 0.92 |
| B8–O3 | 1.370 | 1 | 1.415 | 0.45 | 0.92 |
| B8–O14 | 1.370 | 1 | 1.441 | 0.45 | 0.92 |
| B8–O10 | 1.371 | 1 | 1.383 | 0.45 | 0.92 |
| B5–O1 | 1.372 | 1 | 1.421 | 0.45 | 0.92 |
| B9–O18 | 1.378 | 1 | 1.378 | 0.45 | 0.92 |
| B6–O12 | 1.384 | 1 | 1.331 | 0.46 | 0.93 |
| B4–O4 | 1.386 | 1 | 1.362 | 0.46 | 0.93 |
| B11–O15 | 1.386 | 1 | 1.336 | 0.46 | 0.93 |
| B2–O8 | 1.389 | 1 | 1.329 | 0.46 | 0.93 |
| B7–O4 | 1.391 | 1 | 1.345 | 0.46 | 0.93 |
| B10–O17 | 1.391 | 1 | 1.339 | 0.46 | 0.93 |
| B10–O13 | 1.391 | 1 | 1.337 | 0.46 | 0.93 |
| B11–O19 | 1.394 | 1 | 1.273 | 0.46 | 0.93 |
| B9–O14 | 1.396 | 1 | 1.323 | 0.46 | 0.94 |
| B1–O1 | 1.402 | 1 | 1.302 | 0.46 | 0.94 |
| B12–O20 | 1.417 | 1 | 1.265 | 0.47 | 0.95 |
| B3–O18 | 1.447 | 1 | 1.182 | 0.46 | 0.98 |
| B3–O3 | 1.462 | 1 | 1.123 | 0.47 | 0.99 |
| B12–O16 | 1.465 | 1 | 1.097 | 0.47 | 1.00 |
| B3–O21 | 1.471 | 1 | 1.073 | 0.47 | 1.00 |
| B12–O21 | 1.483 | 1 | 1.065 | 0.47 | 1.01 |
| B3–O11 | 1.491 | 1 | 1.000 | 0.48 | 1.01 |
| B12–O8 | 1.521 | 1 | 0.927 | 0.49 | 1.03 |
| Mn–O5 | 1.813 | 1 | 0.914 | 0.89 | 0.92 |
| Mn–O7 | 1.830 | 1 | 0.920 | 0.90 | 0.93 |
| Mn–O2 | 1.853 | 1 | 0.841 | 0.91 | 0.95 |
| Mn–O6 | 1.880 | 1 | 0.783 | 0.92 | 0.96 |
| Mn–O21 | 1.948 | 1 | 0.682 | 0.95 | 0.99 |
| Mn–O8 | 2.001 | 1 | 0.567 | 0.96 | 1.04 |
| Ag1–O16 | 2.147 | 1 | 0.515 | 1.12 | 1.03 |
| Ag1–O11 | 2.184 | 1 | 0.473 | 1.14 | 1.05 |
| Ag2–O3 | 2.295 | 1 | 0.367 | 1.19 | 1.10 |
| Ag2–O2 | 2.317 | 1 | 0.348 | 1.20 | 1.11 |
| Ag2–O4 | 2.457 | 1 | 0.257 | 1.28 | 1.18 |
| Ag2–O1 | 2.466 | 1 | 0.250 | 1.28 | 1.18 |
| Ag1–O18 | 2.490 | 1 | 0.241 | 1.29 | 1.20 |
| Ag2–O6 | 2.591 | 1 | 0.199 | 1.35 | 1.24 |
| Ag1–Ag2 | 3.761 | 1 | 0.037 | 1.88 | 1.88 |

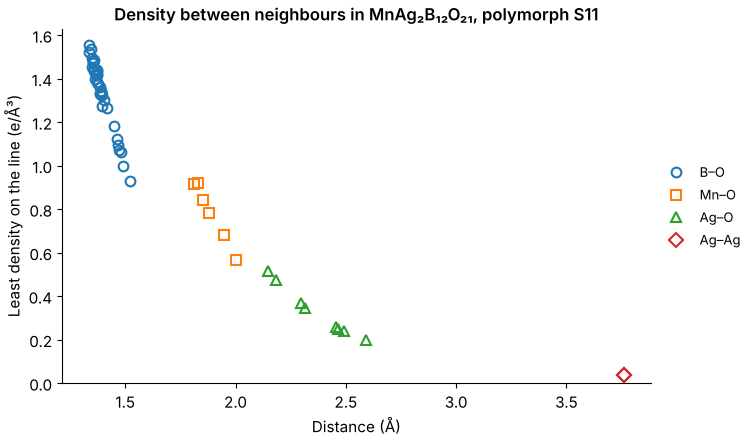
The least electron density on the straight line between each pair of neighbours, against their distance.

This is the density in e/Å³ along the densest contact of each pair of elements, against the share of the way from the first atom to the second.

| Share | B–O, 1.34 Å | Mn–O, 1.83 Å | Ag–O, 2.15 Å | Ag–Ag, 3.76 Å |
| --- | --- | --- | --- | --- |
| 0.15 | 13 | 21.2 | 25 | 7.81 |
| 0.20 | 4.68 | 14.7 | 15.5 | 2.51 |
| 0.25 | 2.25 | 8.69 | 9.26 | 0.848 |
| 0.30 | 1.62 | 4.59 | 4.77 | 0.326 |
| 0.35 | 1.57 | 2.42 | 2.36 | 0.145 |
| 0.40 | 1.72 | 1.41 | 1.22 | 0.0728 |
| 0.45 | 1.96 | 1.01 | 0.713 | 0.0446 |
| 0.50 | 2.3 | 0.92 | 0.531 | 0.037 |
| 0.55 | 2.72 | 1.03 | 0.538 | 0.0435 |
| 0.60 | 3.27 | 1.32 | 0.697 | 0.0695 |
| 0.65 | 3.98 | 1.81 | 1.04 | 0.138 |
| 0.70 | 4.84 | 2.56 | 1.66 | 0.313 |
| 0.75 | 5.84 | 3.64 | 2.68 | 0.832 |
| 0.80 | 7.22 | 5.04 | 4.27 | 2.51 |
| 0.85 | 12.2 | 6.86 | 6.39 | 7.88 |

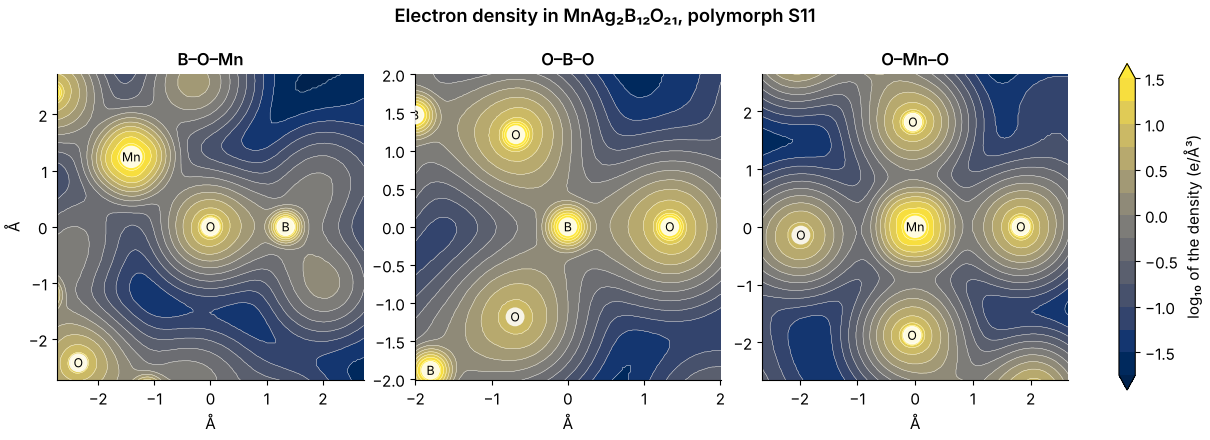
The density of all electrons in planes through B–O–Mn, O–B–O and O–Mn–O, with contours a quarter of a decade apart. Atoms within 0.35 Å of a plane are labelled.

The electron localisation function, ELF, is near 1 where electrons pair, 0.5 in a uniform gas, and near 0 between closed shells. It was found from the smooth valence orbitals, as the mean of the two spins', on a grid of 40×48×50 points, so it is only qualitative near a nucleus, and means nothing inside the cores. These are its values along the same lines.

| Share | B–O | Mn–O | Ag–O | Ag–Ag |
| --- | --- | --- | --- | --- |
| 0.25 | 0.50 | 0.64 | 0.62 | 0.39 |
| 0.30 | 0.68 | 0.55 | 0.56 | 0.27 |
| 0.35 | 0.80 | 0.38 | 0.45 | 0.18 |
| 0.40 | 0.86 | 0.22 | 0.28 | 0.10 |
| 0.45 | 0.88 | 0.17 | 0.14 | 0.04 |
| 0.50 | 0.88 | 0.28 | 0.10 | 0.02 |
| 0.55 | 0.87 | 0.52 | 0.19 | 0.04 |
| 0.60 | 0.85 | 0.73 | 0.48 | 0.07 |
| 0.65 | 0.81 | 0.82 | 0.77 | 0.14 |
| 0.70 | 0.75 | 0.83 | 0.87 | 0.23 |
| 0.75 | 0.64 | 0.79 | 0.88 | 0.37 |

| Pair | Mean ELF where the density is least |
| --- | --- |
| B–O | 0.74 |
| Mn–O | 0.20 |
| Ag–O | 0.08 |
| Ag–Ag | 0.02 |

Only the outer shell of B counts in this ELF, which raises it beside that element even where a bond is ionic. A high value there doesn't show covalent bonding.

Its maxima above 0.6 that lie over 0.45 Å from every nucleus mark bonding pairs, lone pairs, or the closed outer shell of an anion or a cation. One this close to a heavy atom can lie inside its core. In a void with almost no density the function is unreliable. Those over 0.5 Å beyond the nearest atom's covalent radius aren't listed. This is the highest beside each site.

| Nearest site | ELF | Fractional position | Distance (Å) | Next nearest | Its distance (Å) |
| --- | --- | --- | --- | --- | --- |
| O13 | 0.91 | 0.875 0.062 0.640 | 0.62 | B7 | 1.72 |
| O17 | 0.91 | 0.325 0.312 0.540 | 0.62 | B4 | 1.73 |
| O14 | 0.91 | 0.625 0.854 0.720 | 0.61 | B8 | 1.75 |
| O15 | 0.90 | 0.375 0.292 0.860 | 0.66 | B11 | 1.72 |
| O20 | 0.90 | 0.150 0.917 0.380 | 0.55 | B1 | 1.67 |
| O10 | 0.90 | 0.375 0.833 0.580 | 0.61 | B8 | 1.66 |
| O12 | 0.90 | 0.600 0.479 0.660 | 0.62 | B6 | 1.69 |
| O16 | 0.90 | 0.900 0.729 0.380 | 0.69 | B12 | 0.78 |
| O1 | 0.90 | 0.000 0.583 0.760 | 0.59 | B5 | 1.73 |
| O7 | 0.90 | 0.250 0.083 0.820 | 0.60 | B10 | 1.71 |
| O18 | 0.89 | 0.375 0.750 0.100 | 0.68 | B3 | 0.77 |
| B7 | 0.89 | 0.800 0.188 0.400 | 0.70 | O9 | 0.70 |
| O6 | 0.89 | 0.100 0.104 0.180 | 0.60 | B11 | 1.69 |
| O3 | 0.89 | 0.275 0.688 0.020 | 0.68 | B3 | 0.79 |
| O21 | 0.89 | 0.000 0.750 0.140 | 0.64 | B3 | 1.68 |
| B3 | 0.89 | 0.175 0.750 0.140 | 0.72 | O21 | 0.76 |
| B4 | 0.89 | 0.100 0.375 0.340 | 0.65 | O4 | 0.74 |
| O8 | 0.89 | 0.725 0.917 0.240 | 0.61 | B2 | 1.63 |
| O4 | 0.89 | 0.975 0.396 0.240 | 0.64 | B7 | 1.79 |
| B10 | 0.89 | 0.025 0.146 0.620 | 0.67 | O13 | 0.73 |
| B1 | 0.89 | 0.050 0.708 0.640 | 0.70 | O1 | 0.72 |
| O11 | 0.89 | 0.275 0.604 0.180 | 0.73 | B3 | 0.79 |
| B5 | 0.89 | 0.750 0.542 0.660 | 0.65 | O12 | 0.71 |
| B11 | 0.89 | 0.400 0.208 0.000 | 0.66 | O15 | 0.73 |
| B6 | 0.89 | 0.725 0.292 0.900 | 0.64 | O2 | 0.73 |
| O5 | 0.89 | 0.850 0.938 0.860 | 0.61 | B9 | 1.66 |
| O19 | 0.88 | 0.400 0.146 0.160 | 0.67 | B11 | 0.74 |
| O2 | 0.88 | 0.900 0.312 0.900 | 0.61 | B6 | 1.66 |
| O9 | 0.88 | 0.625 0.229 0.420 | 0.60 | B7 | 1.59 |
| Ag2 | 0.63 | 0.075 0.500 0.980 | 0.55 | O3 | 1.79 |
| Ag1 | 0.63 | 0.500 0.583 0.360 | 0.52 | O11 | 1.80 |

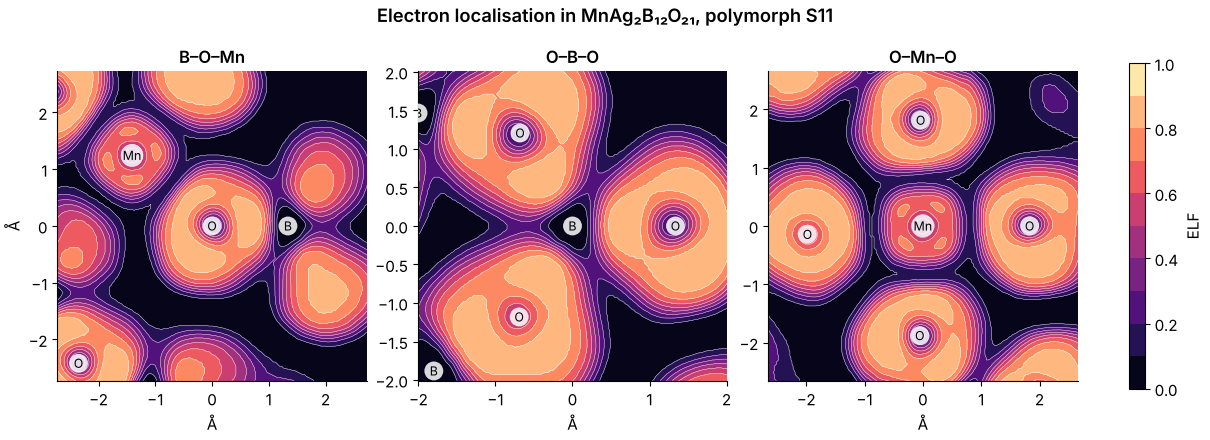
The electron localisation function of the valence electrons in planes through B–O–Mn, O–B–O and O–Mn–O. Atoms within 0.35 Å of a plane are labelled, and values inside their cores mean nothing. Any specks or ragged edges where the density is low are numerical noise.

VASP averages an electron's electrostatic energy in the smooth density over a small sphere round each nucleus. Between atoms of one element, a lower energy tends to bind the core electrons more tightly. It isn't a core level, which also feels exchange and correlation, and the true shape of the atom's own shells inside its sphere. So calculated core levels can split by more or less. These are VASP's values in eV, with the atoms in order of atomic number.

```
 average (electrostatic) potential at core
       1 -31.6945       2 -32.0377       3 -31.4611       4 -31.8773       5 -32.0233
       6 -31.5908       7 -32.0034       8 -31.4493       9 -30.8878      10 -31.4569
      11 -31.3128      12 -31.8045      13-122.3932      14-121.5759      15-121.7061
      16-122.5091      17-120.6748      18-120.6503      19-121.0828      20-122.2865
      21-122.2426      22-121.8920      23-122.1368      24-122.2302      25-121.9263
      26-121.3697      27-121.6709      28-122.4068      29-121.9644      30-121.2851
      31-121.8816      32-121.4811      33-121.9351      34 -98.5882      35 -94.8894
      36 -94.5395
```

| Site | Energy at the core (eV) | Below the element's mean (eV) | Madelung potential of the Bader charges (V) | Of the nominal charges (V) |
| --- | --- | --- | --- | --- |
| Mn | -98.588 | 0.00 | -26.00 | -34.14 |
| Ag1 | -94.889 | +0.17 | -8.82 | -16.08 |
| Ag2 | -94.540 | -0.17 | -8.92 | -17.50 |
| B1 | -31.695 | +0.06 | -33.44 | -41.04 |
| B2 | -32.038 | +0.40 | -34.44 | -44.05 |
| B3 | -31.461 | -0.17 | -34.54 | -43.10 |
| B4 | -31.877 | +0.24 | -32.82 | -39.32 |
| B5 | -32.023 | +0.39 | -32.27 | -38.98 |
| B6 | -31.591 | -0.04 | -33.27 | -43.10 |
| B7 | -32.003 | +0.37 | -33.21 | -40.56 |
| B8 | -31.449 | -0.18 | -33.93 | -42.44 |
| B9 | -30.888 | -0.75 | -33.59 | -44.50 |
| B10 | -31.457 | -0.18 | -32.51 | -43.85 |
| B11 | -31.313 | -0.32 | -34.41 | -45.34 |
| B12 | -31.805 | +0.17 | -34.00 | -44.07 |
| O1 | -122.393 | +0.62 | +27.52 | +35.96 |
| O2 | -121.576 | -0.20 | +21.71 | +26.79 |
| O3 | -121.706 | -0.07 | +25.81 | +33.27 |
| O4 | -122.509 | +0.73 | +27.45 | +36.74 |
| O5 | -120.675 | -1.10 | +20.04 | +22.98 |
| O6 | -120.650 | -1.13 | +19.44 | +23.09 |
| O7 | -121.083 | -0.69 | +19.90 | +22.63 |
| O8 | -122.287 | +0.51 | +24.80 | +28.56 |
| O9 | -122.243 | +0.47 | +26.61 | +33.67 |
| O10 | -121.892 | +0.12 | +26.57 | +33.20 |
| O11 | -122.137 | +0.36 | +25.19 | +34.90 |
| O12 | -122.230 | +0.45 | +27.38 | +35.12 |
| O13 | -121.926 | +0.15 | +27.42 | +32.60 |
| O14 | -121.370 | -0.41 | +26.21 | +31.62 |
| O15 | -121.671 | -0.11 | +26.56 | +31.40 |
| O16 | -122.407 | +0.63 | +26.43 | +35.64 |
| O17 | -121.964 | +0.19 | +26.84 | +33.81 |
| O18 | -121.285 | -0.49 | +25.89 | +31.80 |
| O19 | -121.882 | +0.11 | +26.67 | +32.10 |
| O20 | -121.481 | -0.30 | +26.56 | +32.12 |
| O21 | -121.935 | +0.16 | +23.31 | +27.42 |

The Madelung potentials are Ewald sums over point charges at the other nuclei. A higher one binds electrons more tightly, but it leaves out the atom's own charge and the shapes of its neighbours, so it need not follow small shifts. Their energy, E = ½ Σ qV, is -25.87 eV per atom with the Bader charges and -41.35 with the nominal ones.

## Thermal expansion and heat capacity of polymorph S11

The phonons here are calculated in the learned interatomic potential that was used for the structure search.

A harmonic crystal doesn't expand. A real one does because its frequencies change with strain, so that straining it can lower the phonons' free energy at the cost of some elastic energy. Two routes are taken. The first expands to first order about the static structure, which gives every direction. The second finds the least of the free energy over several volumes, which also gives the bulk modulus against temperature, but it keeps the static shape of the cell at each volume. Neither includes the change of frequency that the phonons' own amplitudes bring.

### Polymorph S11

The structure (P1, 36 atoms) was taken from DFT and relaxed again in the learned potential, since phonons need a structure at rest in the forces that are used. Its volume went from 10.487 to 10.727 Å³ per atom, a change of 2.3%, and the furthest that an atom moved within the cell was 0.196 Å. The conventional cell is then a = 6.285, b = 8.052 and c = 8.386 Å, with α = 68.0°, β = 79.6° and γ = 82.9°.

The force constants come from moving each of the 36 atoms of the primitive cell by ±0.02 Å along three axes, in a supercell of 3564 atoms whose shortest repeat is 34.8 Å. On a mesh of 8×8×8 wave vectors, which avoids Γ, the frequencies reach 47.20 THz and average 19.48 THz. The lowest is 0.24 THz, so none is imaginary.

The mesh's modes are spread as follows, per atom of the crystal. Each mode is divided among the elements by their shares of its kinetic energy.

| Frequency (THz) | All | B | O | Mn | Ag |
| --- | --- | --- | --- | --- | --- |
| 0.00 to 1.57 | 0.1039 | 0.0053 | 0.0174 | 0.0025 | 0.0788 |
| 1.57 to 3.15 | 0.1489 | 0.0203 | 0.0823 | 0.0043 | 0.0420 |
| 3.15 to 4.72 | 0.2019 | 0.0307 | 0.1433 | 0.0041 | 0.0238 |
| 4.72 to 6.29 | 0.1860 | 0.0202 | 0.1488 | 0.0061 | 0.0110 |
| 6.29 to 7.87 | 0.1503 | 0.0181 | 0.1183 | 0.0070 | 0.0069 |
| 7.87 to 9.44 | 0.1316 | 0.0154 | 0.1051 | 0.0098 | 0.0014 |
| 9.44 to 11.01 | 0.1170 | 0.0166 | 0.0866 | 0.0129 | 0.0009 |
| 11.01 to 12.59 | 0.0737 | 0.0109 | 0.0512 | 0.0111 | 0.0005 |
| 12.59 to 14.16 | 0.1336 | 0.0185 | 0.1054 | 0.0090 | 0.0006 |
| 14.16 to 15.73 | 0.0749 | 0.0136 | 0.0578 | 0.0032 | 0.0003 |
| 15.73 to 17.31 | 0.1220 | 0.0332 | 0.0853 | 0.0032 | 0.0002 |
| 17.31 to 18.88 | 0.1263 | 0.0495 | 0.0737 | 0.0031 | 0.0001 |
| 18.88 to 20.45 | 0.1811 | 0.1039 | 0.0745 | 0.0026 | 0.0001 |
| 20.45 to 22.03 | 0.1650 | 0.0946 | 0.0684 | 0.0020 | 0.0000 |
| 22.03 to 23.60 | 0.0561 | 0.0189 | 0.0367 | 0.0005 | 0.0000 |
| 23.60 to 25.17 | 0.1029 | 0.0134 | 0.0891 | 0.0003 | 0.0001 |
| 25.17 to 26.75 | 0.0393 | 0.0128 | 0.0260 | 0.0005 | 0.0000 |
| 26.75 to 28.32 | 0.0798 | 0.0299 | 0.0493 | 0.0006 | 0.0000 |
| 28.32 to 29.89 | 0.0564 | 0.0220 | 0.0343 | 0.0001 | 0.0000 |
| 29.89 to 31.47 | 0.0856 | 0.0341 | 0.0513 | 0.0002 | 0.0000 |
| 31.47 to 33.04 | 0.0634 | 0.0249 | 0.0383 | 0.0002 | 0.0000 |
| 33.04 to 34.61 | 0.0449 | 0.0200 | 0.0248 | 0.0001 | 0.0000 |
| 36.19 to 37.76 | 0.0735 | 0.0456 | 0.0279 | 0.0000 | 0.0000 |
| 37.76 to 39.33 | 0.1089 | 0.0743 | 0.0345 | 0.0001 | 0.0000 |
| 39.33 to 40.91 | 0.0928 | 0.0644 | 0.0283 | 0.0000 | 0.0000 |
| 40.91 to 42.48 | 0.1011 | 0.0684 | 0.0326 | 0.0000 | 0.0000 |
| 42.48 to 44.05 | 0.0911 | 0.0618 | 0.0293 | 0.0000 | 0.0000 |
| 44.05 to 45.63 | 0.0647 | 0.0434 | 0.0212 | 0.0000 | 0.0000 |
| 45.63 to 47.20 | 0.0234 | 0.0153 | 0.0081 | 0.0000 | 0.0000 |

#### Heat capacity and entropy

With x = hν/kT, a mode adds k·x²eˣ/(eˣ − 1)² to the heat capacity, k[x/(eˣ − 1) − ln(1 − e⁻ˣ)] to the entropy, and hν/2 + kT ln(1 − e⁻ˣ) to the free energy. These are averaged over the mesh, and given per atom. The mean square frequency is 557.35 THz², which corresponds to a Debye temperature of (h/k)·√(5⟨ν²⟩/3) = 1463 K.

| T (K) | Free energy (meV) | Energy (meV) | Entropy (k) | Cv (k) | Cv (J/(g K)) |
| --- | --- | --- | --- | --- | --- |
| 0 | 120.84 | 120.84 | 0.0000 | 0.0000 | 0.0000 |
| 30 | 120.76 | 120.99 | 0.0859 | 0.1525 | 0.0620 |
| 40 | 120.67 | 121.15 | 0.1400 | 0.2274 | 0.0924 |
| 50 | 120.52 | 121.38 | 0.1989 | 0.3034 | 0.1233 |
| 75 | 119.92 | 122.23 | 0.3566 | 0.4834 | 0.1965 |
| 100 | 118.98 | 123.45 | 0.5180 | 0.6437 | 0.2616 |
| 125 | 117.69 | 124.99 | 0.6775 | 0.7895 | 0.3209 |
| 150 | 116.07 | 126.84 | 0.8337 | 0.9262 | 0.3765 |
| 200 | 111.82 | 131.39 | 1.1354 | 1.1793 | 0.4794 |
| 250 | 106.30 | 136.97 | 1.4234 | 1.4066 | 0.5717 |
| 300 | 99.57 | 143.47 | 1.6981 | 1.6081 | 0.6536 |
| 350 | 91.69 | 150.79 | 1.9596 | 1.7846 | 0.7254 |
| 400 | 82.70 | 158.82 | 2.2081 | 1.9378 | 0.7877 |
| 450 | 72.68 | 167.46 | 2.4442 | 2.0697 | 0.8413 |
| 500 | 61.66 | 176.62 | 2.6682 | 2.1827 | 0.8872 |
| 600 | 36.85 | 196.24 | 3.0829 | 2.3618 | 0.9600 |
| 700 | 8.64 | 217.19 | 3.4573 | 2.4929 | 1.0133 |
| 800 | −22.64 | 239.11 | 3.7968 | 2.5901 | 1.0528 |
| 900 | −56.71 | 261.76 | 4.1063 | 2.6632 | 1.0825 |
| 1000 | −93.33 | 284.96 | 4.3899 | 2.7192 | 1.1053 |

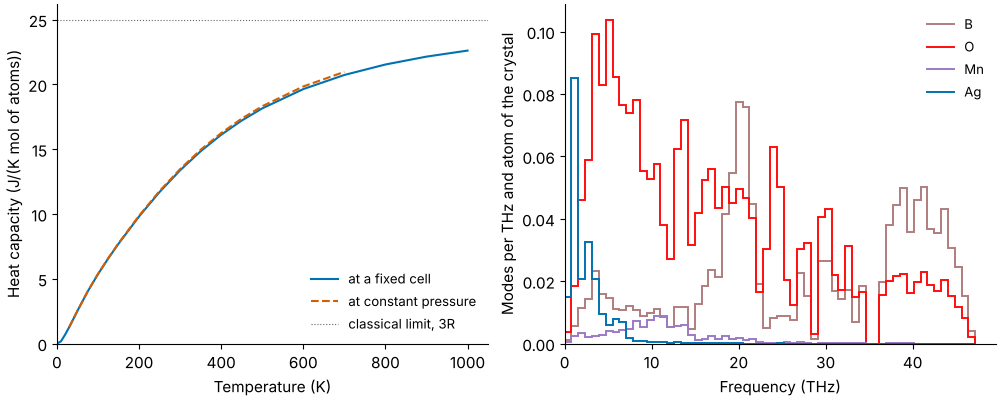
The lattice's heat capacity in S11 (left), and the density of the phonons from which it comes, divided among the elements by their shares of each mode's kinetic energy (right). The curve at constant pressure ends before the strain from warming passes 1.7% in the mean or 3% in one direction.

#### Stiffness

The cell was strained by ±0.6% in each of the six Voigt directions, with shears as engineering strains, and its atoms were relaxed each time. x, y and z are the Cartesian axes in which the conventional cell's unit vectors are a = (1.000, 0.000, 0.000), b = (0.123, 0.992, 0.000), c = (0.181, 0.356, 0.917). Stresses are in GPa, and positive in tension.

| Strain | xx | yy | zz | yz | xz | xy | Energy (meV/atom) | Largest shift (Å) |
| --- | --- | --- | --- | --- | --- | --- | --- | --- |
| +xx | 0.918 | 0.246 | 0.377 | 0.053 | 0.223 | 0.308 | 0.184 | 0.037 |
| −xx | −0.892 | −0.262 | −0.395 | −0.051 | −0.212 | −0.306 | 0.180 | 0.041 |
| +yy | 0.251 | 0.238 | 0.265 | −0.052 | 0.019 | 0.091 | 0.053 | 0.037 |
| −yy | −0.257 | −0.236 | −0.266 | 0.050 | −0.019 | −0.087 | 0.053 | 0.040 |
| +zz | 0.385 | 0.257 | 0.980 | −0.196 | 0.168 | 0.132 | 0.197 | 0.034 |
| −zz | −0.388 | −0.275 | −0.976 | 0.195 | −0.170 | −0.130 | 0.196 | 0.037 |
| +yz | 0.053 | −0.050 | −0.192 | 0.206 | 0.156 | 0.021 | 0.047 | 0.014 |
| −yz | −0.051 | 0.052 | 0.200 | −0.207 | −0.152 | −0.020 | 0.047 | 0.014 |
| +xz | 0.221 | 0.019 | 0.169 | 0.155 | 0.373 | 0.074 | 0.080 | 0.021 |
| −xz | −0.216 | −0.020 | −0.169 | −0.153 | −0.368 | −0.071 | 0.080 | 0.022 |
| +xy | 0.309 | 0.089 | 0.129 | 0.021 | 0.072 | 0.220 | 0.049 | 0.021 |
| −xy | −0.306 | −0.089 | −0.134 | −0.020 | −0.073 | −0.216 | 0.049 | 0.021 |

Each column of the stiffness is the difference between two such stresses over 0.012. So C₁₁ = (0.918 − (−0.892))/0.012 = 150.9 GPa. Making the matrix symmetric and giving it the relaxed structure's symmetry changes no entry by more than 0.1 GPa.

| C (GPa) | xx | yy | zz | yz | xz | xy |
| --- | --- | --- | --- | --- | --- | --- |
| xx | 150.9 | 42.3 | 64.4 | 8.7 | 36.3 | 51.2 |
| yy | 42.3 | 39.5 | 44.3 | −8.5 | 3.2 | 14.9 |
| zz | 64.4 | 44.3 | 163.0 | −32.6 | 28.1 | 21.9 |
| yz | 8.7 | −8.5 | −32.6 | 34.4 | 25.7 | 3.4 |
| xz | 36.3 | 3.2 | 28.1 | 25.7 | 61.7 | 12.1 |
| xy | 51.2 | 14.9 | 21.9 | 3.4 | 12.1 | 36.3 |

Its least eigenvalue is 6.8 GPa, so it resists every strain. Its inverse is the compliance S, and one over the sum of S's upper left nine entries is the static bulk modulus under even pressure, 26.7 GPa.

#### Grüneisen parameters

The force constants were calculated again in each of the twelve strained cells. A mode with eigenvector e and angular frequency ω then has γᵢ = −⟨e|∂D/∂εᵢ|e⟩/(2ω²) = −∂ln ω/∂εᵢ, where D is the dynamical matrix, and its volume parameter is the mean of γ along x, y and z. The optical modes at Γ are these. Modes within 0.005 THz share their mean. No separate long-range electric term is added to the phonons, so the splitting of longitudinal from transverse optical modes is missing at Γ and rough near it.

| Mode | THz | Mostly | γ xx | γ yy | γ zz | γ volume |
| --- | --- | --- | --- | --- | --- | --- |
| 4 | 0.93 | Ag 87% | −2.22 | 1.54 | −2.64 | −1.11 |
| 5 | 1.32 | Ag 81% | 0.62 | −0.99 | −3.11 | −1.16 |
| 6 | 1.43 | Ag 86% | −0.64 | −0.17 | −0.31 | −0.37 |
| 7 | 2.03 | O 76% | −6.38 | −1.24 | −7.84 | −5.15 |
| 8 | 2.76 | O 55% | −1.36 | 0.47 | 0.71 | −0.06 |
| 9 | 2.91 | O 82% | −1.40 | 0.61 | −4.63 | −1.81 |
| 10 | 3.04 | Ag 55% | −1.60 | 0.20 | 6.31 | 1.64 |
| 11 | 3.38 | O 67% | −0.15 | 0.32 | −0.66 | −0.16 |
| 12 | 3.57 | O 80% | 1.55 | 1.58 | 0.93 | 1.35 |
| 13 | 3.69 | O 74% | −0.30 | 0.22 | −0.66 | −0.24 |
| 14 | 3.74 | O 67% | −0.19 | 0.30 | 0.15 | 0.09 |
| 15 | 4.00 | O 70% | 0.59 | 0.90 | 0.68 | 0.72 |
| 16 | 4.37 | O 57% | 0.36 | 1.20 | −0.15 | 0.47 |
| 17 | 4.91 | O 87% | 0.28 | 0.33 | 0.59 | 0.40 |
| 18 | 5.06 | O 90% | 0.70 | 0.91 | 0.59 | 0.73 |
| 19 | 5.09 | O 84% | 0.16 | 1.18 | −0.07 | 0.42 |
| 20 | 5.31 | O 86% | −0.61 | 0.87 | 0.93 | 0.40 |
| 21 | 5.78 | O 77% | 0.42 | 0.82 | 1.31 | 0.85 |
| 22 | 5.98 | O 78% | −0.19 | 0.44 | −0.32 | −0.03 |
| 23 | 6.12 | O 73% | −0.54 | 0.58 | 0.03 | 0.02 |
| 24 | 6.51 | O 74% | 0.35 | 0.56 | −0.40 | 0.17 |
| 25 | 6.79 | O 81% | 0.20 | 0.35 | 0.94 | 0.50 |
| 26 | 7.01 | O 90% | −0.50 | 0.08 | −0.28 | −0.23 |
| 27 | 7.23 | O 78% | −0.32 | 0.24 | 0.52 | 0.14 |
| 28 | 7.60 | O 85% | −1.09 | 0.21 | 1.20 | 0.11 |
| 29 | 8.14 | O 82% | −0.08 | 0.71 | 0.48 | 0.37 |
| 30 | 8.35 | O 82% | 0.11 | 0.40 | 0.15 | 0.22 |
| 31 | 8.40 | O 86% | 0.25 | 0.35 | 0.92 | 0.51 |
| 32 | 9.06 | O 57% | 0.66 | 0.43 | 0.40 | 0.50 |
| 33 | 9.25 | O 78% | 0.06 | 0.19 | −0.18 | 0.03 |
| 34 | 9.63 | O 75% | 0.62 | 0.76 | 0.79 | 0.72 |
| 35 | 9.83 | O 79% | 0.44 | 0.47 | 0.49 | 0.47 |
| 36 | 10.43 | O 79% | 0.38 | 0.34 | 1.16 | 0.62 |
| 37 | 10.69 | O 78% | 1.07 | 0.61 | 1.40 | 1.02 |
| 38 | 11.07 | O 56% | 0.59 | 0.39 | 0.77 | 0.58 |
| 39 | 11.75 | O 72% | 0.53 | 0.45 | 0.99 | 0.66 |
| 40 | 11.91 | O 73% | 0.88 | 0.40 | 0.40 | 0.56 |
| 41 | 12.58 | O 68% | 0.61 | 0.44 | 1.21 | 0.75 |
| 42 | 13.02 | O 82% | 0.27 | 0.32 | 1.29 | 0.63 |
| 43 | 13.43 | O 79% | 0.33 | 0.42 | 0.16 | 0.30 |
| 44 | 13.66 | O 74% | 0.63 | 0.63 | 0.31 | 0.52 |
| 45 | 13.92 | O 89% | 0.33 | 0.31 | 0.79 | 0.48 |
| 46 | 14.62 | O 87% | 0.57 | 0.48 | 0.81 | 0.62 |
| 47 | 15.05 | O 72% | 0.83 | 0.26 | 0.43 | 0.50 |
| 48 | 15.62 | O 72% | 0.30 | 0.23 | 0.31 | 0.28 |
| 49 | 15.93 | O 74% | 0.42 | 0.23 | 0.18 | 0.27 |
| 50 | 16.27 | O 69% | 0.30 | 0.14 | 0.37 | 0.27 |
| 51 | 16.53 | O 73% | 0.46 | 0.29 | 0.22 | 0.32 |
| 52 | 16.84 | O 60% | 0.43 | 0.23 | 0.14 | 0.27 |
| 53 | 17.80 | O 66% | 0.36 | 0.23 | 0.64 | 0.41 |
| 54 | 18.16 | O 63% | 0.43 | 0.19 | 0.05 | 0.22 |
| 55 | 18.24 | O 71% | 0.23 | 0.22 | 0.61 | 0.36 |
| 56 | 18.67 | B 58% | 0.24 | −0.17 | 0.03 | 0.03 |
| 57 | 18.85 | B 57% | 0.02 | −0.01 | −0.06 | −0.01 |
| 58 | 19.30 | B 58% | −0.09 | −0.05 | 0.20 | 0.02 |
| 59 | 19.43 | O 60% | 0.16 | 0.08 | 0.19 | 0.15 |
| 60 | 19.86 | B 66% | 0.04 | 0.00 | −0.22 | −0.06 |
| 61 | 19.99 | B 52% | 0.30 | 0.09 | 0.06 | 0.15 |
| 62 | 20.13 | B 67% | −0.06 | −0.06 | 0.00 | −0.04 |
| 63 | 20.29 | B 63% | 0.06 | −0.08 | −0.01 | −0.01 |
| 64 | 20.49 | B 60% | 0.07 | −0.03 | 0.05 | 0.03 |
| 65 | 20.66 | B 56% | 0.01 | 0.05 | −0.05 | 0.00 |
| 66 | 20.82 | B 56% | 0.06 | 0.02 | 0.13 | 0.07 |
| 67 | 21.06 | B 53% | 0.15 | 0.09 | 0.29 | 0.18 |
| 68 | 21.40 | B 50% | 0.15 | 0.09 | 0.36 | 0.20 |
| 69 | 21.75 | B 59% | 0.17 | 0.04 | −0.14 | 0.02 |
| 70 | 22.30 | B 56% | −0.10 | 0.02 | 0.17 | 0.03 |
| 71 | 23.32 | O 88% | 0.27 | 0.17 | 0.30 | 0.24 |
| 72 | 24.05 | O 78% | 0.49 | 0.21 | 0.58 | 0.42 |
| 73 | 24.31 | O 97% | 0.20 | 0.19 | 0.41 | 0.27 |
| 74 | 24.53 | O 87% | 0.46 | 0.20 | 0.48 | 0.38 |
| 75 | 24.76 | O 73% | 0.42 | 0.26 | 0.61 | 0.43 |
| 76 | 25.57 | O 73% | 0.51 | 0.27 | 0.59 | 0.46 |
| 77 | 26.99 | B 51% | 0.59 | 0.19 | 0.41 | 0.40 |
| 78 | 27.41 | O 62% | 0.45 | 0.27 | 0.44 | 0.39 |
| 79 | 28.14 | O 67% | 0.48 | 0.22 | 0.33 | 0.34 |
| 80 | 29.02 | O 64% | 0.62 | 0.29 | 0.44 | 0.45 |
| 81 | 29.63 | O 56% | 0.80 | 0.36 | 0.81 | 0.66 |
| 82 | 30.02 | O 54% | 0.37 | 0.15 | 0.69 | 0.41 |
| 83 | 30.42 | O 75% | 0.36 | 0.19 | 0.53 | 0.36 |
| 84 | 31.26 | O 55% | 0.13 | 0.19 | 0.76 | 0.36 |
| 85 | 31.57 | O 53% | 0.55 | 0.26 | 0.67 | 0.50 |
| 86 | 32.50 | O 75% | 0.59 | 0.15 | 0.41 | 0.38 |
| 87 | 32.66 | O 57% | 0.70 | 0.23 | 0.64 | 0.52 |
| 88 | 34.20 | B 50% | 0.46 | 0.18 | 1.04 | 0.56 |
| 89 | 36.43 | B 56% | 0.40 | 0.22 | 0.63 | 0.42 |
| 90 | 37.12 | B 63% | 0.87 | 0.30 | 0.48 | 0.55 |
| 91 | 37.64 | B 65% | 0.84 | 0.13 | 0.42 | 0.46 |
| 92 | 38.31 | B 67% | 0.80 | 0.18 | 0.44 | 0.48 |
| 93 | 38.61 | B 64% | 0.76 | 0.16 | 0.38 | 0.43 |
| 94 | 38.77 | B 68% | 0.76 | 0.20 | 0.50 | 0.49 |
| 95 | 39.28 | B 72% | 0.77 | 0.26 | 0.59 | 0.54 |
| 96 | 39.36 | B 67% | 0.51 | 0.21 | 0.39 | 0.37 |
| 97 | 40.11 | B 70% | 0.58 | 0.13 | 0.44 | 0.39 |
| 98 | 40.56 | B 74% | 0.42 | 0.22 | 0.62 | 0.42 |
| 99 | 41.14 | B 69% | 0.38 | 0.19 | 0.64 | 0.41 |
| 100 | 41.21 | B 71% | 0.51 | 0.16 | 0.40 | 0.35 |
| 101 | 41.83 | B 64% | 0.47 | 0.20 | 0.43 | 0.37 |
| 102 | 42.21 | B 65% | 0.47 | 0.10 | 0.49 | 0.35 |
| 103 | 42.70 | B 66% | 0.55 | 0.11 | 0.53 | 0.39 |
| 104 | 43.32 | B 66% | 0.70 | 0.16 | 0.34 | 0.40 |
| 105 | 43.49 | B 68% | 0.54 | 0.12 | 0.53 | 0.40 |
| 106 | 43.92 | B 69% | 0.56 | 0.14 | 0.42 | 0.37 |
| 107 | 44.63 | B 66% | 0.58 | 0.19 | 0.43 | 0.40 |
| 108 | 45.28 | B 69% | 0.46 | 0.04 | 0.44 | 0.31 |

Over the whole mesh, with the branches numbered by frequency at each wave vector:

| Branch | Range (THz) | Mean γ | Its standard deviation | Heat capacity at 300 K (k) | Mostly |
| --- | --- | --- | --- | --- | --- |
| 1 | 0.24 to 0.85 | −2.47 | 1.96 | 0.999 | Ag 84% |
| 2 | 0.36 to 1.17 | −2.68 | 1.31 | 0.998 | Ag 80% |
| 3 | 0.51 to 1.36 | −1.24 | 0.57 | 0.997 | Ag 85% |
| 4 | 0.97 to 1.81 | −1.75 | 1.26 | 0.995 | O 46% |
| 5 | 1.33 to 2.23 | −2.28 | 1.39 | 0.993 | O 54% |
| 6 | 1.46 to 2.45 | −1.06 | 1.23 | 0.990 | O 52% |
| 7 | 2.04 to 2.62 | −0.94 | 1.20 | 0.987 | O 54% |
| 8 | 2.53 to 2.90 | −0.11 | 0.84 | 0.985 | O 55% |
| 9 | 2.78 to 3.26 | 0.05 | 0.55 | 0.981 | O 58% |
| 10 | 2.99 to 3.41 | 0.34 | 0.51 | 0.978 | O 63% |
| 11 | 3.24 to 3.62 | 0.14 | 0.40 | 0.975 | O 68% |
| 12 | 3.47 to 3.74 | 0.40 | 0.33 | 0.973 | O 70% |
| 13 | 3.59 to 3.97 | 0.43 | 0.37 | 0.970 | O 70% |
| 14 | 3.77 to 4.23 | 0.45 | 0.33 | 0.967 | O 71% |
| 15 | 4.00 to 4.49 | 0.32 | 0.30 | 0.963 | O 75% |
| 16 | 4.29 to 4.73 | 0.25 | 0.24 | 0.958 | O 76% |
| 17 | 4.53 to 4.95 | 0.33 | 0.25 | 0.953 | O 79% |
| 18 | 4.76 to 5.18 | 0.26 | 0.33 | 0.949 | O 80% |
| 19 | 5.00 to 5.34 | 0.52 | 0.31 | 0.945 | O 81% |
| 20 | 5.25 to 5.57 | 0.39 | 0.29 | 0.940 | O 82% |
| 21 | 5.46 to 5.80 | 0.34 | 0.28 | 0.935 | O 83% |
| 22 | 5.58 to 6.08 | 0.26 | 0.22 | 0.929 | O 79% |
| 23 | 5.92 to 6.31 | 0.30 | 0.29 | 0.924 | O 76% |
| 24 | 6.21 to 6.63 | 0.23 | 0.27 | 0.917 | O 77% |
| 25 | 6.35 to 6.89 | 0.25 | 0.21 | 0.911 | O 78% |
| 26 | 6.67 to 7.21 | 0.26 | 0.17 | 0.902 | O 78% |
| 27 | 7.04 to 7.65 | 0.27 | 0.14 | 0.893 | O 80% |
| 28 | 7.21 to 7.82 | 0.28 | 0.12 | 0.885 | O 79% |
| 29 | 7.65 to 8.13 | 0.35 | 0.14 | 0.877 | O 80% |
| 30 | 7.97 to 8.42 | 0.36 | 0.12 | 0.869 | O 78% |
| 31 | 8.16 to 8.61 | 0.30 | 0.10 | 0.861 | O 83% |
| 32 | 8.50 to 9.07 | 0.41 | 0.11 | 0.852 | O 80% |
| 33 | 8.85 to 9.38 | 0.45 | 0.14 | 0.840 | O 79% |
| 34 | 9.28 to 9.72 | 0.52 | 0.12 | 0.827 | O 77% |
| 35 | 9.56 to 10.24 | 0.59 | 0.13 | 0.815 | O 74% |
| 36 | 10.00 to 10.55 | 0.57 | 0.17 | 0.800 | O 74% |
| 37 | 10.33 to 10.89 | 0.59 | 0.11 | 0.790 | O 74% |
| 38 | 10.80 to 11.22 | 0.59 | 0.12 | 0.777 | O 70% |
| 39 | 11.33 to 11.79 | 0.53 | 0.09 | 0.758 | O 68% |
| 40 | 11.77 to 12.36 | 0.64 | 0.08 | 0.740 | O 71% |
| 41 | 12.53 to 12.85 | 0.65 | 0.06 | 0.718 | O 76% |
| 42 | 12.80 to 13.09 | 0.61 | 0.08 | 0.709 | O 79% |
| 43 | 13.23 to 13.67 | 0.49 | 0.09 | 0.691 | O 78% |
| 44 | 13.48 to 13.93 | 0.42 | 0.07 | 0.680 | O 81% |
| 45 | 13.84 to 14.22 | 0.47 | 0.04 | 0.668 | O 81% |
| 46 | 14.50 to 14.79 | 0.65 | 0.04 | 0.645 | O 81% |
| 47 | 15.03 to 15.51 | 0.52 | 0.06 | 0.621 | O 75% |
| 48 | 15.53 to 15.94 | 0.27 | 0.04 | 0.606 | O 74% |
| 49 | 15.88 to 16.32 | 0.25 | 0.05 | 0.593 | O 72% |
| 50 | 16.23 to 16.72 | 0.34 | 0.04 | 0.577 | O 72% |
| 51 | 16.49 to 16.96 | 0.35 | 0.04 | 0.568 | O 70% |
| 52 | 16.85 to 17.39 | 0.36 | 0.05 | 0.555 | O 65% |
| 53 | 17.37 to 17.84 | 0.34 | 0.04 | 0.535 | O 69% |
| 54 | 17.79 to 18.18 | 0.27 | 0.04 | 0.523 | O 61% |
| 55 | 18.07 to 18.42 | 0.31 | 0.04 | 0.515 | O 62% |
| 56 | 18.43 to 18.83 | 0.14 | 0.13 | 0.500 | O 52% |
| 57 | 18.77 to 19.00 | −0.08 | 0.10 | 0.492 | B 62% |
| 58 | 18.97 to 19.33 | 0.13 | 0.09 | 0.484 | O 50% |
| 59 | 19.17 to 19.53 | 0.01 | 0.10 | 0.475 | B 55% |
| 60 | 19.50 to 19.87 | 0.06 | 0.10 | 0.464 | B 59% |
| 61 | 19.73 to 20.07 | 0.04 | 0.05 | 0.457 | B 62% |
| 62 | 19.95 to 20.30 | 0.01 | 0.08 | 0.450 | B 60% |
| 63 | 20.17 to 20.49 | 0.05 | 0.09 | 0.442 | B 58% |
| 64 | 20.40 to 20.66 | 0.05 | 0.08 | 0.437 | B 60% |
| 65 | 20.57 to 20.88 | −0.02 | 0.05 | 0.430 | B 62% |
| 66 | 20.78 to 21.16 | 0.00 | 0.08 | 0.422 | B 62% |
| 67 | 21.02 to 21.38 | 0.05 | 0.05 | 0.414 | B 59% |
| 68 | 21.28 to 21.71 | 0.10 | 0.05 | 0.405 | B 53% |
| 69 | 21.68 to 22.05 | 0.17 | 0.05 | 0.394 | O 50% |
| 70 | 22.18 to 22.65 | 0.10 | 0.08 | 0.378 | B 53% |
| 71 | 23.22 to 23.40 | 0.24 | 0.01 | 0.350 | O 85% |
| 72 | 23.70 to 24.23 | 0.33 | 0.04 | 0.332 | O 79% |
| 73 | 24.26 to 24.35 | 0.24 | 0.02 | 0.323 | O 97% |
| 74 | 24.35 to 24.55 | 0.47 | 0.03 | 0.318 | O 91% |
| 75 | 24.63 to 25.47 | 0.44 | 0.02 | 0.304 | O 75% |
| 76 | 25.47 to 26.44 | 0.41 | 0.02 | 0.281 | O 65% |
| 77 | 26.57 to 27.14 | 0.39 | 0.01 | 0.257 | O 51% |
| 78 | 27.42 to 27.67 | 0.42 | 0.02 | 0.243 | O 66% |
| 79 | 27.75 to 28.36 | 0.35 | 0.02 | 0.232 | O 68% |
| 80 | 29.03 to 29.39 | 0.44 | 0.05 | 0.208 | O 64% |
| 81 | 29.41 to 29.99 | 0.55 | 0.06 | 0.199 | O 57% |
| 82 | 29.85 to 30.31 | 0.46 | 0.04 | 0.193 | O 57% |
| 83 | 30.31 to 30.57 | 0.37 | 0.02 | 0.185 | O 67% |
| 84 | 31.09 to 31.48 | 0.45 | 0.06 | 0.170 | O 57% |
| 85 | 31.38 to 32.04 | 0.44 | 0.04 | 0.165 | O 55% |
| 86 | 32.54 to 32.82 | 0.45 | 0.04 | 0.148 | O 65% |
| 87 | 32.66 to 33.57 | 0.41 | 0.04 | 0.142 | O 67% |
| 88 | 34.07 to 34.58 | 0.57 | 0.01 | 0.125 | B 53% |
| 89 | 36.41 to 36.47 | 0.42 | 0.00 | 0.101 | B 56% |
| 90 | 37.09 to 37.48 | 0.52 | 0.02 | 0.093 | B 64% |
| 91 | 37.42 to 38.17 | 0.48 | 0.04 | 0.088 | B 68% |
| 92 | 38.07 to 38.57 | 0.47 | 0.02 | 0.082 | B 66% |
| 93 | 38.33 to 38.79 | 0.45 | 0.03 | 0.080 | B 68% |
| 94 | 38.72 to 39.19 | 0.50 | 0.03 | 0.077 | B 70% |
| 95 | 38.98 to 39.53 | 0.44 | 0.04 | 0.074 | B 69% |
| 96 | 39.39 to 40.05 | 0.39 | 0.03 | 0.070 | B 69% |
| 97 | 40.06 to 40.62 | 0.40 | 0.02 | 0.066 | B 70% |
| 98 | 40.40 to 41.03 | 0.38 | 0.03 | 0.063 | B 70% |
| 99 | 40.96 to 41.40 | 0.39 | 0.03 | 0.060 | B 69% |
| 100 | 41.16 to 41.95 | 0.40 | 0.02 | 0.058 | B 68% |
| 101 | 41.50 to 42.33 | 0.39 | 0.02 | 0.055 | B 66% |
| 102 | 42.25 to 42.90 | 0.37 | 0.02 | 0.052 | B 67% |
| 103 | 42.62 to 43.41 | 0.39 | 0.01 | 0.049 | B 68% |
| 104 | 43.14 to 43.79 | 0.38 | 0.02 | 0.046 | B 68% |
| 105 | 43.51 to 44.34 | 0.39 | 0.02 | 0.044 | B 67% |
| 106 | 43.94 to 44.63 | 0.37 | 0.03 | 0.042 | B 67% |
| 107 | 44.57 to 45.84 | 0.36 | 0.02 | 0.038 | B 67% |
| 108 | 45.17 to 47.20 | 0.36 | 0.03 | 0.035 | B 66% |

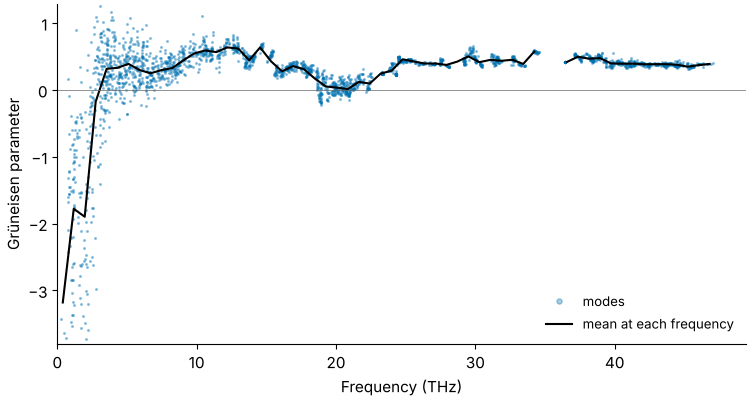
The volume Grüneisen parameters of 2,500 modes of S11 picked at random from the mesh, of which 16 lie outside the plot. A positive one softens as the crystal swells. Modes with a negative one hold 20.5% of the heat capacity at 300 K.

#### Expansion to first order

Warming at a fixed cell builds up a thermal pressure, positive in compression, whose slope with temperature is Σ c·γᵢ/V over the modes, where c is a mode's heat capacity. Letting the cell yield turns that into α = S·Σ c·γ/V. At 300 K, Cv = 1.6081 k per atom and V = 10.727 Å³ per atom, so Cv/V = 2.0698 MPa/K.

| Direction | γ, weighted by heat capacity | Thermal pressure's slope (MPa/K) | α (10⁻⁶/K) |
| --- | --- | --- | --- |
| xx | −0.141 | −0.292 | −0.25 |
| yy | 0.339 | 0.701 | 30.62 |
| zz | 0.040 | 0.082 | 5.56 |
| yz | −0.001 | −0.002 | 30.31 |
| xz | −0.257 | −0.532 | −19.63 |
| xy | −0.291 | −0.603 | −28.44 |

The first three add up to a volume coefficient of 35.9×10⁻⁶/K, and the shears are engineering strains. The tensor's principal values are −7.9, −0.5, 44.3×10⁻⁶/K. Zero-point motion alone swells the static cell by 0.93% in volume. The heat capacity at constant pressure adds T·V·α·C·α, which is 0.0115 k per atom at 300 K.

| T (K) | γ = αBV/Cv | α along a (10⁻⁶/K) | along b | along c | α volume | Volume over the static one (%) | Cp (J/(K mol of atoms)) |
| --- | --- | --- | --- | --- | --- | --- | --- |
| 30 | 0.619 | −0.01 | 4.37 | 0.44 | 4.56 | 0.938 | 1.268 |
| 40 | 0.719 | −0.14 | 6.88 | 1.88 | 7.89 | 0.944 | 1.892 |
| 50 | 0.768 | −0.17 | 9.30 | 3.31 | 11.26 | 0.953 | 2.526 |
| 75 | 0.781 | −0.23 | 14.23 | 6.23 | 18.22 | 0.991 | 4.030 |
| 100 | 0.741 | −0.36 | 17.70 | 8.28 | 23.05 | 1.043 | 5.372 |
| 125 | 0.693 | −0.48 | 20.17 | 9.71 | 26.42 | 1.105 | 6.594 |
| 150 | 0.646 | −0.56 | 21.98 | 10.73 | 28.88 | 1.174 | 7.740 |
| 200 | 0.565 | −0.59 | 24.36 | 12.03 | 32.20 | 1.327 | 9.864 |
| 250 | 0.506 | −0.47 | 25.79 | 12.81 | 34.36 | 1.494 | 11.772 |
| 300 | 0.463 | −0.25 | 26.68 | 13.33 | 35.92 | 1.670 | 13.466 |
| 350 | 0.431 | 0.01 | 27.25 | 13.72 | 37.12 | 1.853 | 14.952 |
| 400 | 0.407 | 0.28 | 27.63 | 14.01 | 38.07 | 2.041 | 16.244 |
| 450 | 0.389 | 0.55 | 27.87 | 14.24 | 38.84 | 2.233 | 17.359 |
| 500 | 0.374 | 0.81 | 28.04 | 14.42 | 39.47 | 2.429 | 18.316 |
| 600 | 0.354 | 1.24 | 28.23 | 14.69 | 40.42 | 2.829 | 19.840 |
| 700 | 0.341 | 1.58 | 28.33 | 14.88 | 41.08 | 3.236 | 20.966 |

Under 30 K the mesh is too coarse for the few modes that count. By 800 K the strain from warming has passed 1.7% in the mean or 3% in one direction, and a theory of first order gives no value.

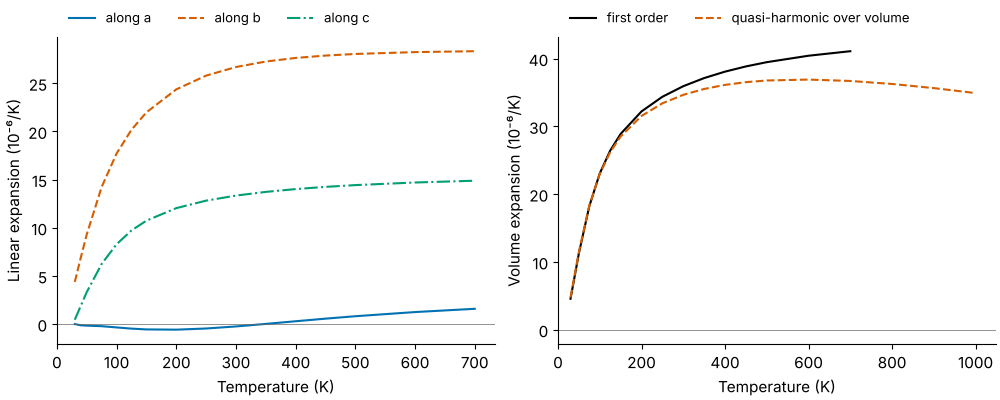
The coefficients of thermal expansion of S11, along the conventional cell's axes to first order (left) and of its volume (right). The first-order curves end before the strain from warming passes 1.7% in the mean or 3% in one direction. The quasi-harmonic curve ends where its least free energy leaves the volumes in the fit, or at 1,000 K.

#### The quasi-harmonic approximation over volume

At each of these volumes the cell's shape and the atoms were relaxed in the static potential, and the phonons were calculated again. Energies are in meV per atom, the static one being measured from the static minimum.

| Change (%) | Volume (Å³/atom) | Static energy | Static pressure (GPa) | Lowest mode (THz) | Mean (THz) | Phonons' free energy at 0 K | 300 K | 600 K | 900 K | In the fit |
| --- | --- | --- | --- | --- | --- | --- | --- | --- | --- | --- |
| −3.5 | 10.351 | 1.21 | 1.084 | 0.22 | 19.582 | 121.48 | 100.70 | 38.75 | −53.98 | yes |
| −2.0 | 10.512 | 0.38 | 0.583 | 0.22 | 19.536 | 121.19 | 100.20 | 37.91 | −55.19 | yes |
| −1.0 | 10.619 | 0.10 | 0.279 | 0.24 | 19.506 | 121.01 | 99.87 | 37.36 | −55.98 | yes |
| 0.0 | 10.727 | 0.00 | 0.000 | 0.24 | 19.479 | 120.84 | 99.57 | 36.85 | −56.71 | yes |
| 1.0 | 10.834 | 0.09 | −0.253 | 0.24 | 19.453 | 120.68 | 99.28 | 36.35 | −57.42 | yes |
| 2.0 | 10.941 | 0.33 | −0.482 | 0.23 | 19.429 | 120.53 | 99.00 | 35.88 | −58.10 | yes |
| 3.5 | 11.102 | 0.97 | −0.777 | 0.23 | 19.396 | 120.32 | 98.62 | 35.22 | −59.05 | yes |
| 5.0 | 11.263 | 1.88 | −1.025 | 0.23 | 19.367 | 120.14 | 98.29 | 34.65 | −59.87 | yes |
| 7.0 | 11.477 | 3.44 | −1.300 | 0.18 | 19.333 | 119.93 | 97.90 | 34.00 | −60.81 | yes |
| 9.5 | 11.746 | 5.87 | −1.596 | 0.17 | 19.293 | 119.68 | 97.49 | 33.32 | −61.78 | yes |

The static energy is fitted by a third-order Birch–Murnaghan curve, which gives the calculated pressures within 0.03 GPa, and the phonons' free energy by a parabola, which misses it at 300 K by at most 0.011 meV per atom. Their sum F is least at the equilibrium volume. There B = V·∂²F/∂V², α = (∂s/∂V)/B with s the entropy, and Cp = Cv + T·V·B·α².

| T (K) | Volume (Å³/atom) | B (GPa) | α volume (10⁻⁶/K) | The same to first order | Cp (J/(K mol of atoms)) |
| --- | --- | --- | --- | --- | --- |
| 0 | 10.8259 | 25.5 | 0.0 | 0.0 | 0.000 |
| 50 | 10.8280 | 25.5 | 11.4 | 11.3 | 2.550 |
| 75 | 10.8322 | 25.5 | 18.3 | 18.2 | 4.052 |
| 100 | 10.8378 | 25.5 | 23.0 | 23.0 | 5.387 |
| 125 | 10.8444 | 25.4 | 26.2 | 26.4 | 6.604 |
| 150 | 10.8521 | 25.4 | 28.5 | 28.9 | 7.745 |
| 200 | 10.8684 | 25.3 | 31.5 | 32.2 | 9.860 |
| 250 | 10.8859 | 25.2 | 33.4 | 34.4 | 11.762 |
| 300 | 10.9047 | 25.1 | 34.6 | 35.9 | 13.451 |
| 350 | 10.9239 | 25.0 | 35.5 | 37.1 | 14.932 |
| 400 | 10.9434 | 24.9 | 36.1 | 38.1 | 16.219 |
| 450 | 10.9633 | 24.9 | 36.5 | 38.8 | 17.329 |
| 500 | 10.9831 | 24.8 | 36.8 | 39.5 | 18.280 |
| 600 | 11.0239 | 24.7 | 36.9 | 40.4 | 19.791 |
| 700 | 11.0644 | 24.6 | 36.7 | 41.1 | 20.900 |
| 800 | 11.1052 | 24.5 | 36.3 | none | 21.725 |
| 900 | 11.1449 | 24.5 | 35.6 | none | 22.347 |
| 1000 | 11.1843 | 24.5 | 34.9 | none | 22.825 |

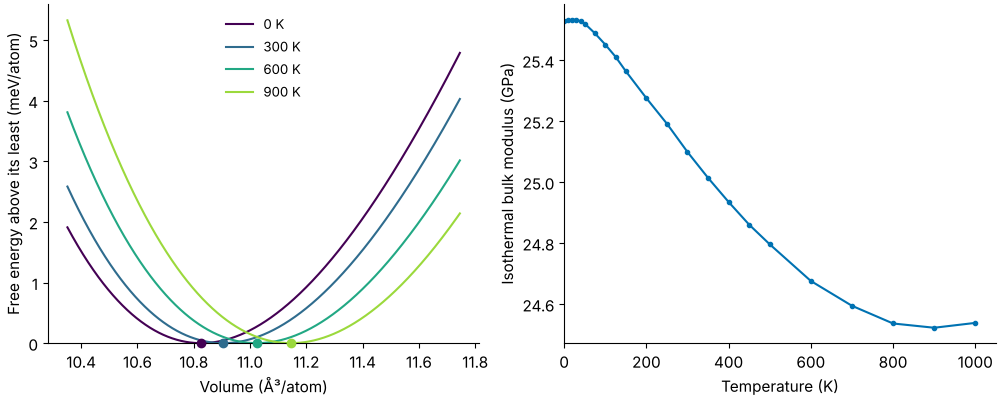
The fitted quasi-harmonic free energy of S11 against volume, each curve measured from its own lowest value, with a dot on each minimum that lies inside the range (left). The bulk modulus is the curvature at the minimum (right).

#### Error bars

The first-order calculation was repeated with a supercell of 1620 atoms, a mesh of 6×6×6 and strains of ±1.0%. Its lowest mode is 0.34i THz. At 300 K the two runs give the following.

| Run | α along a (10⁻⁶/K) | along b | along c | α volume | γ = αBV/Cv | Static B (GPa) | Cp (J/(K mol of atoms)) | Entropy (J/(K mol of atoms)) |
| --- | --- | --- | --- | --- | --- | --- | --- | --- |
| Main | −0.25 | 26.68 | 13.33 | 35.92 | 0.46 | 26.65 | 13.47 | 14.12 |
| Repeated | 0.39 | 25.65 | 14.90 | 37.01 | 0.48 | 26.69 | 13.47 | 14.11 |

The fit over volume was repeated without an outer volume.

| Fit | B (GPa) | α volume (10⁻⁶/K) |
| --- | --- | --- |
| All volumes | 25.10 | 34.64 |
| Without the smallest | 25.13 | 35.01 |
| Without the largest | 25.09 | 34.80 |

The potential was tested against r²SCAN+rVV10 (with parallel spins, and U = 1.60 eV on Mn, from the calculation of U) in a cell of 36 atoms of S11, at rest and with every atom moved at random by about 0.06 Å along each axis, one way and then the opposite way. The part of the forces that changes sign is harmonic, and the part that keeps its sign is anharmonic.

| Part | DFT's rms force (eV/Å) | The potential's over DFT's, by least squares | Rms miss |
| --- | --- | --- | --- |
| Harmonic | 2.7067 | 1.04 | 4% |
| Anharmonic | 0.7715 | 1.04 | 6% |

Scaling each set of constants to match DFT gives a further row. The expansion goes as the cubic constants over the square of the harmonic ones, γ as their plain ratio, B as the harmonic ones, and the entropy as −1.5R times their logarithm.

| Value | Source | Arithmetic | Change |
| --- | --- | --- | --- |
| Volume expansion, first order (10⁻⁶/K) | supercell, mesh and strain | 37.01 − 35.92 | 1.09 |
| Volume expansion, first order (10⁻⁶/K) | the two theories | 34.64 − 35.92 | −1.28 |
| Volume expansion, first order (10⁻⁶/K) | the potential against DFT | 35.92 × (1.04²/1.04 − 1) | 1.44 |
| Volume expansion, quasi-harmonic over volume (10⁻⁶/K) | the two theories | 35.92 − 34.64 | 1.28 |
| Volume expansion, quasi-harmonic over volume (10⁻⁶/K) | the fit's range | 35.01 − 34.64 | 0.37 |
| Volume expansion, quasi-harmonic over volume (10⁻⁶/K) | the potential against DFT | 34.64 × (1.04²/1.04 − 1) | 1.39 |
| Grüneisen parameter, αBV/Cv | supercell, mesh and strain | 0.48 − 0.46 | 0.02 |
| Grüneisen parameter, αBV/Cv | the two theories | −1.28 × 0.0129, which is BV/Cv in 10⁶ K | −0.02 |
| Grüneisen parameter, αBV/Cv | the potential against DFT | 0.46 × (1.04/1.04 − 1) | 0.00 |
| Cp (J/(K mol of atoms)) | supercell, mesh and strain | 13.47 − 13.47 | 0.00 |
| Cp (J/(K mol of atoms)) | the expansion's bar | 2 × 2.21/52.68 × 0.10, which is Cp − Cv; 52.68 is the sum of the principal expansions without their signs | 0.01 |
| Vibrational entropy (J/(K mol of atoms)) | supercell, mesh and strain | 14.11 − 14.12 | −0.01 |
| Vibrational entropy (J/(K mol of atoms)) | the potential against DFT | 1.5R × ln 1.04 | 0.49 |
| Static bulk modulus (GPa) | supercell, mesh and strain | 26.69 − 26.65 | 0.04 |
| Static bulk modulus (GPa) | the potential against DFT | 26.65 × (1/1.04 − 1) | −1.03 |
| Bulk modulus, quasi-harmonic over volume (GPa) | the fit's range | 25.13 − 25.10 | 0.03 |
| Bulk modulus, quasi-harmonic over volume (GPa) | the potential against DFT | 25.10 × (1/1.04 − 1) | −0.97 |

A value's bar is the root of the sum of the squares of its changes, and at least one in the last place that is printed.

### The polymorph's values

| At 300 K | Value | Error bar | The bar covers |
| --- | --- | --- | --- |
| Volume expansion, first order (10⁻⁶/K) | 35.9 | ±2.2 | supercell, mesh and strain; the two theories; the potential against DFT |
| Volume expansion, quasi-harmonic over volume (10⁻⁶/K) | 34.6 | ±1.9 | the two theories; the fit's range; the potential against DFT |
| Grüneisen parameter, αBV/Cv | 0.46 | ±0.03 | supercell, mesh and strain; the two theories; the potential against DFT |
| Cp (J/(K mol of atoms)) | 13.47 | ±0.01 | supercell, mesh and strain; the expansion's bar |
| Vibrational entropy (J/(K mol of atoms)) | 14.12 | ±0.49 | supercell, mesh and strain; the potential against DFT |
| Static bulk modulus (GPa) | 26.7 | ±1.0 | supercell, mesh and strain; the potential against DFT |
| Bulk modulus, quasi-harmonic over volume (GPa) | 25.1 | ±1.0 | the fit's range; the potential against DFT |
| Cp (J/(g K)) | 0.658 | ±0.001 | supercell, mesh and strain; the expansion's bar |
| Debye temperature of the hot limit, from the mean square frequency (K) | 1463 | not calculated | nothing |

The linear expansion of S11 at 300 K, to first order and in 10⁻⁶/K, is:

| Run | Along a | Along b | Along c | Least principal value | Middle | Greatest |
| --- | --- | --- | --- | --- | --- | --- |
| Main | −0.3 | 26.7 | 13.3 | −7.9 | −0.5 | 44.3 |
| Repeated with other settings | 0.4 | 25.6 | 14.9 | −8.2 | −0.6 | 45.8 |

As a test, six supercells were drawn from the harmonic phonons' own distribution of displacements, with zero-point motion. This is the rms force that the harmonic constants miss in them, as a share of the whole, at the first of 100, 300 and 600 K where it passes 40%. The test's supercell is smaller than the phonons', and has harmonic constants of its own. A large share need not shift an element's mean frequency much.

| T (K) | All atoms of S11 | B | O | Mn | Ag |
| --- | --- | --- | --- | --- | --- |
| 600 | 33% | 29% | 35% | 31% | 62% |

No bar covers anharmonicity beyond the quasi-harmonic level or the functional's error. The test against DFT enters only as overall ratios of the forces in a fixed cell, and strains nothing, so the potential's error can be far over these bars, most of all in the bulk modulus. The potential has no spins, so magnetic order, its heat capacity and its coupling to the lattice are left out. For Ag in S11 62% of the rms force isn't harmonic at 600 K, so that element's motion is rough from there. No separate long-range electric term is added to the phonons, so the splitting of longitudinal from transverse optical modes is missing at Γ and rough near it. Values above room temperature assume that the phase survives.

## Inelastic neutron scattering of polymorph S11

The phonons here are calculated in the learned interatomic potential that was used for the structure search.

A neutron that creates a phonon loses that phonon's energy, so the scattering at each momentum transfer Q maps the spectrum. For one mode of angular frequency ω and eigenvector e, the strength is |Σ b·exp(−Q·U·Q/2)·(Q·e)/√m|²·(n + 1)·ħ/(2ω). Σ runs over the primitive cell's N atoms, b is the natural element's coherent scattering length in pymatgen's table, U the atom's mean square displacement, m its mass and n the mode's occupation. The dynamical matrix is taken at Q with the atoms' positions in its phases, so e already holds the phase factor through which the atoms interfere. S(Q, E) is the sum of the strengths in an energy bin, averaged over the directions of Q, and divided by N and by the bin's width. Modes under 0.1 THz are left out.

### Polymorph S11

The phonons are the learned potential's, from a supercell of 3564 atoms. In each of 40 shells of Q, 0.25 1/Å thick, 100 vectors were drawn at random. The table gives S(Q, E) in thousandths of fm² per meV and atom, averaged over ranges of Q in 1/Å. Empty rows are skipped. Below the optical modes the scattering comes from few of the vectors, and is the least sure. Warming fills the low modes, but its thermal factor also weakens every one-phonon line, so the warm spectrum can lie under the cold one at high energies.

| Energy (meV) | 20 K, Q 0 to 2 | 20 K, Q 2 to 4 | 20 K, Q 4 to 6 | 20 K, Q 6 to 8 | 20 K, Q 8 to 10 | 300 K, Q 2 to 10 |
| --- | --- | --- | --- | --- | --- | --- |
| 0.0 to 2.6 | 0.6 | 10.3 | 25.2 | 24.1 | 57.5 | 173.2 |
| 2.6 to 5.2 | 4.6 | 31.3 | 86.1 | 132.1 | 202.3 | 300.1 |
| 5.2 to 7.8 | 3.6 | 23.4 | 65.1 | 110.6 | 155.8 | 211.6 |
| 7.8 to 10.4 | 4.2 | 25.0 | 70.0 | 108.9 | 168.6 | 171.5 |
| 10.4 to 13.0 | 4.2 | 19.9 | 58.4 | 90.0 | 133.4 | 114.5 |
| 13.0 to 15.6 | 6.9 | 30.6 | 78.5 | 127.8 | 184.7 | 133.9 |
| 15.6 to 18.2 | 4.0 | 20.6 | 54.7 | 84.5 | 128.8 | 83.5 |
| 18.2 to 20.8 | 3.1 | 17.8 | 46.7 | 75.5 | 112.3 | 66.2 |
| 20.8 to 23.4 | 3.1 | 17.9 | 49.3 | 72.8 | 114.7 | 61.6 |
| 23.4 to 26.0 | 2.0 | 12.6 | 33.6 | 52.7 | 80.2 | 41.0 |
| 26.0 to 28.6 | 1.7 | 10.1 | 27.0 | 43.9 | 65.5 | 32.5 |
| 28.6 to 31.2 | 1.5 | 8.1 | 24.3 | 38.7 | 61.1 | 28.5 |
| 31.2 to 33.8 | 1.8 | 9.6 | 26.4 | 37.9 | 62.0 | 29.0 |
| 33.8 to 36.4 | 1.5 | 7.6 | 21.4 | 36.2 | 55.3 | 24.5 |
| 36.4 to 39.0 | 0.8 | 4.6 | 14.6 | 23.0 | 34.2 | 15.3 |
| 39.0 to 41.6 | 1.0 | 4.6 | 15.3 | 23.1 | 37.1 | 16.0 |
| 41.6 to 44.2 | 1.0 | 4.7 | 15.7 | 25.1 | 37.5 | 16.3 |
| 44.2 to 46.8 | 0.6 | 2.9 | 10.0 | 15.6 | 23.4 | 10.2 |
| 46.8 to 49.5 | 0.5 | 2.4 | 8.9 | 13.1 | 21.3 | 8.9 |
| 49.5 to 52.1 | 0.3 | 1.8 | 6.4 | 10.8 | 16.2 | 6.7 |
| 52.1 to 54.7 | 0.8 | 4.1 | 13.5 | 21.8 | 34.6 | 13.7 |
| 54.7 to 57.3 | 0.5 | 3.5 | 13.7 | 20.7 | 32.7 | 13.0 |
| 57.3 to 59.9 | 0.3 | 2.1 | 7.0 | 11.4 | 16.5 | 6.8 |
| 59.9 to 62.5 | 0.3 | 1.8 | 7.1 | 10.2 | 15.8 | 6.4 |
| 62.5 to 65.1 | 0.5 | 2.2 | 10.5 | 14.5 | 23.8 | 9.2 |
| 65.1 to 67.7 | 0.4 | 1.9 | 10.8 | 13.9 | 23.3 | 9.0 |
| 67.7 to 70.3 | 0.5 | 2.6 | 13.9 | 19.5 | 32.1 | 12.2 |
| 70.3 to 72.9 | 0.3 | 1.5 | 7.0 | 9.9 | 18.0 | 6.3 |
| 72.9 to 75.5 | 0.5 | 2.8 | 14.3 | 19.1 | 31.2 | 11.9 |
| 75.5 to 78.1 | 0.3 | 2.7 | 10.2 | 16.2 | 25.9 | 9.3 |
| 78.1 to 80.7 | 0.4 | 3.6 | 14.7 | 21.4 | 31.9 | 12.0 |
| 80.7 to 83.3 | 0.4 | 4.3 | 14.1 | 22.4 | 34.9 | 12.6 |
| 83.3 to 85.9 | 0.4 | 5.0 | 16.8 | 26.1 | 40.6 | 14.6 |
| 85.9 to 88.5 | 0.3 | 3.6 | 11.8 | 17.8 | 28.5 | 9.9 |
| 88.5 to 91.1 | 0.3 | 2.4 | 9.6 | 14.3 | 23.4 | 8.0 |
| 91.1 to 93.7 | 0.1 | 1.3 | 4.8 | 7.3 | 12.5 | 4.2 |
| 93.7 to 96.3 | 0.1 | 0.3 | 0.9 | 1.3 | 2.2 | 0.8 |
| 96.3 to 98.9 | 0.4 | 1.2 | 4.8 | 8.4 | 11.8 | 4.5 |
| 98.9 to 101.5 | 0.9 | 2.8 | 10.3 | 17.7 | 24.8 | 9.3 |
| 101.5 to 104.1 | 0.2 | 0.8 | 2.4 | 5.2 | 6.6 | 2.6 |
| 104.1 to 106.7 | 0.2 | 0.7 | 2.9 | 4.5 | 6.7 | 2.5 |
| 106.7 to 109.3 | 0.2 | 0.6 | 2.3 | 4.0 | 5.7 | 2.2 |
| 109.3 to 111.9 | 0.2 | 1.2 | 3.2 | 6.1 | 8.4 | 3.2 |
| 111.9 to 114.5 | 0.3 | 1.1 | 4.2 | 6.9 | 10.3 | 3.8 |
| 114.5 to 117.1 | 0.3 | 1.1 | 3.3 | 6.5 | 8.5 | 3.3 |
| 117.1 to 119.7 | 0.0 | 0.0 | 0.1 | 0.1 | 0.1 | 0.0 |
| 119.7 to 122.3 | 0.3 | 1.7 | 3.8 | 8.9 | 10.4 | 4.3 |
| 122.3 to 124.9 | 0.4 | 2.2 | 5.3 | 10.9 | 14.5 | 5.8 |
| 124.9 to 127.5 | 0.3 | 1.0 | 3.1 | 6.1 | 8.3 | 3.2 |
| 127.5 to 130.1 | 0.2 | 1.4 | 3.2 | 7.2 | 8.4 | 3.6 |
| 130.1 to 132.7 | 0.2 | 1.2 | 2.6 | 5.7 | 7.4 | 3.0 |
| 132.7 to 135.3 | 0.1 | 0.7 | 1.5 | 3.4 | 4.3 | 1.7 |
| 135.3 to 137.9 | 0.3 | 1.4 | 3.2 | 7.3 | 9.1 | 3.6 |
| 137.9 to 140.5 | 0.1 | 0.1 | 0.7 | 1.2 | 1.3 | 0.6 |
| 140.5 to 143.1 | 0.2 | 1.4 | 2.2 | 6.1 | 7.6 | 3.1 |
| 148.4 to 151.0 | 0.1 | 1.8 | 1.6 | 5.6 | 7.0 | 2.7 |
| 151.0 to 153.6 | 0.0 | 0.5 | 0.6 | 1.8 | 2.4 | 0.9 |
| 153.6 to 156.2 | 0.2 | 2.2 | 2.6 | 7.6 | 9.9 | 3.9 |
| 156.2 to 158.8 | 0.1 | 1.7 | 2.3 | 6.3 | 9.0 | 3.3 |
| 158.8 to 161.4 | 0.2 | 3.3 | 4.1 | 10.9 | 16.2 | 6.0 |
| 161.4 to 164.0 | 0.1 | 1.9 | 2.2 | 6.1 | 8.6 | 3.4 |
| 164.0 to 166.6 | 0.2 | 2.1 | 2.7 | 6.7 | 9.2 | 3.6 |
| 166.6 to 169.2 | 0.2 | 2.0 | 2.8 | 6.9 | 10.1 | 3.8 |
| 169.2 to 171.8 | 0.3 | 2.4 | 3.4 | 8.8 | 12.5 | 4.7 |
| 171.8 to 174.4 | 0.2 | 1.7 | 2.3 | 5.5 | 8.1 | 3.1 |
| 174.4 to 177.0 | 0.1 | 1.5 | 2.2 | 5.5 | 7.9 | 3.0 |
| 177.0 to 179.6 | 0.1 | 1.6 | 2.1 | 5.8 | 8.0 | 3.1 |
| 179.6 to 182.2 | 0.2 | 2.1 | 2.7 | 6.9 | 10.1 | 3.9 |
| 182.2 to 184.8 | 0.1 | 1.7 | 2.1 | 5.9 | 8.0 | 3.2 |
| 184.8 to 187.4 | 0.1 | 0.7 | 0.9 | 2.5 | 3.4 | 1.3 |
| 187.4 to 190.0 | 0.1 | 1.4 | 1.5 | 4.7 | 5.9 | 2.4 |
| 190.0 to 192.6 | 0.0 | 0.5 | 0.5 | 1.6 | 2.3 | 0.9 |
| 192.6 to 195.2 | 0.0 | 0.1 | 0.2 | 0.3 | 0.5 | 0.2 |
| 195.2 to 197.8 | 0.0 | 0.0 | 0.0 | 0.0 | 0.0 | 0.0 |

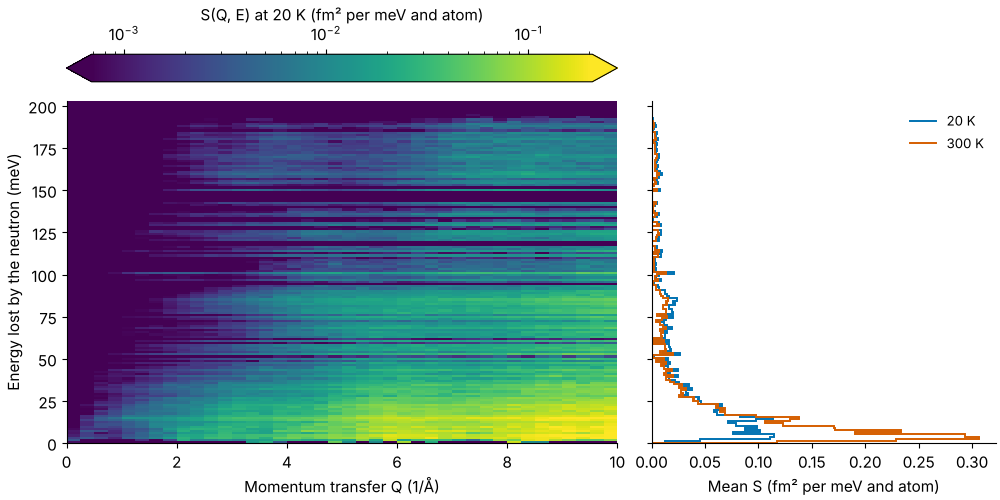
The coherent one-phonon scattering by a powder of S11 at 20 K (left, on a logarithmic scale), and its mean over Q from 2 to 10 1/Å at two temperatures (right). The speckle comes from sampling 100 vectors in each shell of Q.

These are the peaks of the mean spectrum at 20 K. A peak is a bin, 1.30 meV wide, that stands over three combined standard errors above the dip between it and any higher one. The search starts after the first bin that lies wholly above 0.1 THz, and at most the ten highest are listed.

| Energy (meV) | THz | S (fm² per meV and atom) | Standard error of S over ten batches of directions |
| --- | --- | --- | --- |
| 4.6 | 1.10 | 0.1150 | ±0.0023 |
| 7.2 | 1.73 | 0.1011 | ±0.0023 |
| 15.0 | 3.62 | 0.1133 | ±0.0021 |
| 20.2 | 4.88 | 0.0673 | ±0.0013 |
| 31.9 | 7.71 | 0.0375 | ±0.0006 |
| 34.5 | 8.34 | 0.0349 | ±0.0010 |
| 39.7 | 9.60 | 0.0251 | ±0.0005 |
| 43.6 | 10.54 | 0.0245 | ±0.0005 |
| 52.7 | 12.74 | 0.0266 | ±0.0004 |
| 85.2 | 20.61 | 0.0241 | ±0.0005 |

### Limits

As a test, six supercells were drawn from the harmonic phonons' own distribution of displacements, with zero-point motion. This is the rms force that the harmonic constants miss in them, as a share of the whole, at the first of 100, 300 and 600 K where it passes 40%. The test's supercell is smaller than the phonons', and has harmonic constants of its own. A large share need not shift an element's mean frequency much.

| T (K) | All atoms of S11 | B | O | Mn | Ag |
| --- | --- | --- | --- | --- | --- |
| 600 | 33% | 29% | 35% | 31% | 62% |

The bars cover the sampling alone. Incoherent scattering, absorption, scattering by several phonons and the modes' widths are left out, as is which Q and E an instrument can reach. For Ag in S11 62% of the rms force isn't harmonic at 600 K, so that element's motion is rough from there. No separate long-range electric term is added to the phonons, so the splitting of longitudinal from transverse optical modes is missing at Γ and rough near it. Neutrons are strongly absorbed by natural B, and that absorption is left out. The potential has no spins, and magnetic scattering is left out.

## Powder patterns and thermal motion of polymorph S11

DFT here is VASP in r²SCAN+rVV10.

The phonons here are calculated in the learned interatomic potential that was used for the structure search.

A powder pattern is how a laboratory would recognise the phase. The lines' places follow from the cell by Bragg's law, λ = 2d sin θ, and their strengths from the structure factor F = Σ f·exp(−2π² g·U·g)·exp(2πi g·r), summed over the atoms. Here g is the reciprocal vector of length 1/d, r an atom's place, U its tensor of mean square displacements, and f its scattering strength. For X-rays f starts at the atomic number and falls with sin θ/λ, and for neutrons it's a fixed length, which doesn't grow with the atomic number. Both come from standard tables for neutral, natural atoms. The wavelength is set to λ = 1.5406 Å (copper Kα₁) throughout.

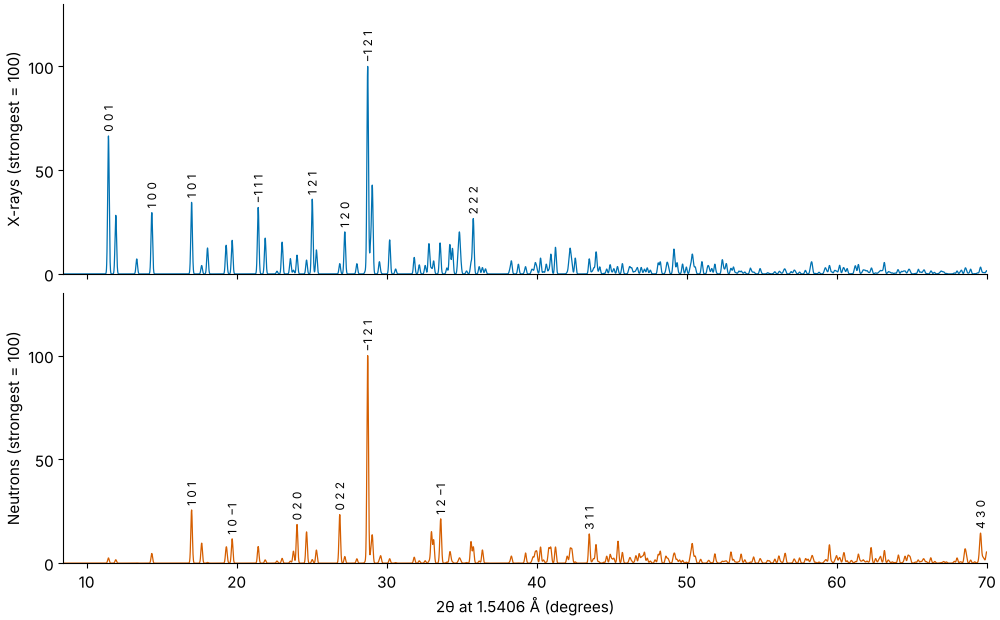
The calculated powder pattern of S11, for X-rays (top) and neutrons (bottom). Lines are given a full width of 0.12°, and some strong peaks are labelled, in the conventional cell of S11, by the reflection that adds the most at their top.

### Polymorph S11

DFT's static cell, in P1, has a = 6.274, b = 7.906 and c = 8.341 Å, with α = 68.9°, β = 78.9° and γ = 82.0°. The thermal strain comes from the learned potential's phonons in twelve strained cells. To first order it is the elastic compliance times Σ E·γ/V, where E is a mode's energy with its zero-point part, γ its Grüneisen tensor and V the volume. At 300 K that gives 0.30%, 0.87% and 0.56% along a, b and c. The cell then has a = 6.292, b = 7.974 and c = 8.387 Å, with α = 68.5°, β = 79.3° and γ = 82.5°, which is 1.7% larger in volume. The fractional coordinates are left as DFT's.

#### Thermal motion

An atom of mass m has U = Σ E·e·e*/(m·ω²), averaged over the mesh's wave vectors and summed over the branches, where E is a mode's energy with its zero-point part and e the atom's part of its eigenvector. These come from the learned potential's harmonic phonons, on a mesh of 8×8×8. A finite mesh misses a little of the longest waves' motion. At 300 K the distinct sites have the following, in Å², with B = 8π²U for the mean.

| Element and Wyckoff letter | x | y | z | Least U | Middle | Greatest | Mean U | B |
| --- | --- | --- | --- | --- | --- | --- | --- | --- |
| B a | 0.1285 | 0.7645 | 0.5822 | 0.0053 | 0.0077 | 0.0170 | 0.0100 | 0.79 |
| B a | 0.6419 | 0.1025 | 0.2831 | 0.0049 | 0.0086 | 0.0145 | 0.0093 | 0.73 |
| B a | 0.2719 | 0.7028 | 0.1091 | 0.0060 | 0.0062 | 0.0139 | 0.0087 | 0.69 |
| B a | 0.1817 | 0.3948 | 0.3658 | 0.0061 | 0.0086 | 0.0181 | 0.0110 | 0.87 |
| B a | 0.8313 | 0.5909 | 0.6162 | 0.0056 | 0.0071 | 0.0202 | 0.0110 | 0.87 |
| B a | 0.6485 | 0.3296 | 0.8559 | 0.0056 | 0.0074 | 0.0193 | 0.0108 | 0.85 |
| B a | 0.8771 | 0.2159 | 0.4327 | 0.0057 | 0.0117 | 0.0179 | 0.0118 | 0.93 |
| B a | 0.3688 | 0.7667 | 0.7942 | 0.0051 | 0.0079 | 0.0170 | 0.0100 | 0.79 |
| B a | 0.6039 | 0.8605 | 0.9351 | 0.0048 | 0.0074 | 0.0157 | 0.0093 | 0.73 |
| B a | 0.1089 | 0.1642 | 0.6478 | 0.0059 | 0.0075 | 0.0156 | 0.0097 | 0.76 |
| B a | 0.3501 | 0.1707 | 0.0797 | 0.0046 | 0.0085 | 0.0159 | 0.0097 | 0.76 |
| B a | 0.9562 | 0.8192 | 0.3247 | 0.0054 | 0.0063 | 0.0160 | 0.0092 | 0.73 |
| O a | 0.9862 | 0.6322 | 0.6892 | 0.0059 | 0.0080 | 0.0298 | 0.0146 | 1.15 |
| O a | 0.8238 | 0.2653 | 0.9392 | 0.0068 | 0.0096 | 0.0339 | 0.0168 | 1.32 |
| O a | 0.2544 | 0.6696 | 0.9508 | 0.0060 | 0.0077 | 0.0173 | 0.0103 | 0.82 |
| O a | 0.9999 | 0.3564 | 0.3171 | 0.0064 | 0.0109 | 0.0239 | 0.0137 | 1.08 |
| O a | 0.7867 | 0.9343 | 0.9257 | 0.0045 | 0.0101 | 0.0365 | 0.0170 | 1.34 |
| O a | 0.1429 | 0.1316 | 0.1058 | 0.0044 | 0.0092 | 0.0161 | 0.0099 | 0.78 |
| O a | 0.1615 | 0.0751 | 0.8075 | 0.0056 | 0.0079 | 0.0201 | 0.0112 | 0.88 |
| O a | 0.7860 | 0.9670 | 0.2452 | 0.0078 | 0.0085 | 0.0146 | 0.0103 | 0.81 |
| O a | 0.6941 | 0.1869 | 0.3850 | 0.0057 | 0.0173 | 0.0248 | 0.0159 | 1.26 |
| O a | 0.3042 | 0.7948 | 0.6381 | 0.0050 | 0.0102 | 0.0274 | 0.0142 | 1.12 |
| O a | 0.3043 | 0.5305 | 0.2565 | 0.0061 | 0.0095 | 0.0218 | 0.0125 | 0.98 |
| O a | 0.6696 | 0.4785 | 0.7038 | 0.0056 | 0.0091 | 0.0387 | 0.0178 | 1.41 |
| O a | 0.9291 | 0.1274 | 0.5943 | 0.0069 | 0.0088 | 0.0417 | 0.0191 | 1.51 |
| O a | 0.5612 | 0.8342 | 0.7879 | 0.0053 | 0.0084 | 0.0271 | 0.0136 | 1.07 |
| O a | 0.4495 | 0.2636 | 0.9128 | 0.0055 | 0.0090 | 0.0393 | 0.0179 | 1.42 |
| O a | 0.8378 | 0.6614 | 0.4396 | 0.0058 | 0.0066 | 0.0247 | 0.0124 | 0.98 |
| O a | 0.2335 | 0.3015 | 0.5286 | 0.0060 | 0.0077 | 0.0332 | 0.0156 | 1.23 |
| O a | 0.4553 | 0.8066 | 0.0856 | 0.0055 | 0.0077 | 0.0205 | 0.0112 | 0.89 |
| O a | 0.4503 | 0.1507 | 0.2215 | 0.0048 | 0.0141 | 0.0231 | 0.0140 | 1.11 |
| O a | 0.0984 | 0.8600 | 0.4166 | 0.0055 | 0.0070 | 0.0289 | 0.0138 | 1.09 |
| O a | 0.0633 | 0.7955 | 0.1585 | 0.0059 | 0.0089 | 0.0129 | 0.0093 | 0.73 |
| Mn a | 0.9650 | 0.0346 | 0.0081 | 0.0040 | 0.0047 | 0.0135 | 0.0074 | 0.58 |
| Ag a | 0.5840 | 0.5786 | 0.3506 | 0.0060 | 0.0392 | 0.0891 | 0.0448 | 3.54 |
| Ag a | 0.9956 | 0.4700 | 0.0020 | 0.0085 | 0.0105 | 0.0523 | 0.0238 | 1.88 |

| T (K) | Mean U of B | Mean U of O | Mean U of Mn | Mean U of Ag |
| --- | --- | --- | --- | --- |
| 0 | 0.0030 | 0.0037 | 0.0014 | 0.0030 |
| 100 | 0.0047 | 0.0060 | 0.0029 | 0.0117 |
| 200 | 0.0073 | 0.0098 | 0.0051 | 0.0230 |
| 300 | 0.0100 | 0.0139 | 0.0074 | 0.0343 |
| 400 | 0.0129 | 0.0181 | 0.0097 | 0.0456 |
| 600 | 0.0187 | 0.0267 | 0.0144 | 0.0684 |
| 900 | 0.0276 | 0.0397 | 0.0216 | 0.1025 |

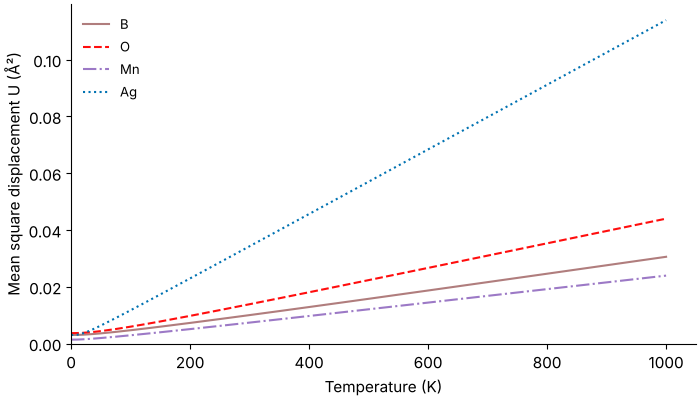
The harmonic mean square displacement along one direction in S11, averaged over directions and over each element's atoms. What remains at 0 K is zero-point motion.

#### The strongest X-ray line, worked through

For −1 2 1, d = 3.1042 Å, so 2θ = 28.74° and sin θ/λ = 0.1611 per Å. Each element's sum is over its atoms in the calculated cell of 36, and holds their phases and thermal factors.

| Element | f (electrons) | Sum, real part | Imaginary part |
| --- | --- | --- | --- |
| B | 3.16 | 9.397 | −1.280 |
| O | 6.29 | 11.936 | −1.262 |
| Mn | 20.36 | 0.741 | 0.631 |
| Ag | 40.50 | 1.609 | −0.690 |

Adding f times each sum gives |F| = 187.0 electrons. The line's strength is |F|² times the number of equivalent reflections, 2, times the Lorentz and polarisation factor (1 + cos²2θ)/(sin²θ·cos θ) = 29.7. Neutrons have the same form without the factor 1 + cos²2θ.

#### Lines

From 2θ = 3.1° to 70°, 235 distinct reflections reach 1% of the strongest for X-rays or for neutrons. These are the 150 strongest. Reflections that overlap are listed apart.

| h k l | d (Å) | 2θ (°) | Equivalents | X-ray F (electrons) | X-ray strength (strongest = 100) | Neutron F (fm) | Neutron strength (strongest = 100) |
| --- | --- | --- | --- | --- | --- | --- | --- |
| 0 0 1 | 7.7169 | 11.46 | 2 | 59.1 | 66.6 | 8.2 | 2.5 |
| 0 1 0 | 7.4023 | 11.95 | 2 | 40.1 | 28.3 | 6.9 | 1.6 |
| 0 1 1 | 6.6298 | 13.34 | 2 | 22.7 | 7.2 | 1.8 | 0.1 |
| 1 0 0 | 6.1686 | 14.35 | 2 | 49.5 | 29.6 | 14.0 | 4.7 |
| 1 0 1 | 5.2117 | 17.00 | 2 | 63.5 | 34.5 | 38.9 | 25.6 |
| 1 1 1 | 5.0151 | 17.67 | 2 | 22.6 | 4.0 | 24.7 | 9.6 |
| 1 1 0 | 4.9079 | 18.06 | 2 | 40.7 | 12.5 | 4.8 | 0.3 |
| 0 1 −1 | 4.5963 | 19.30 | 2 | 42.5 | 11.9 | 18.2 | 4.4 |
| 1 −1 0 | 4.5861 | 19.34 | 2 | 20.1 | 2.7 | 17.9 | 4.2 |
| 1 0 −1 | 4.5025 | 19.70 | 2 | 50.7 | 16.2 | 30.4 | 11.7 |
| −1 1 1 | 4.1415 | 21.44 | 2 | 77.8 | 32.1 | 27.2 | 8.0 |
| 0 1 2 | 4.0543 | 21.90 | 2 | 58.4 | 17.3 | 12.3 | 1.6 |
| 0 0 2 | 3.8584 | 23.03 | 2 | 58.0 | 15.3 | 15.7 | 2.3 |
| 1 −1 1 | 3.7696 | 23.58 | 2 | 41.2 | 7.4 | 10.4 | 1.0 |
| 1 1 2 | 3.7375 | 23.79 | 2 | 20.6 | 1.8 | 25.6 | 5.8 |
| 0 2 0 | 3.7011 | 24.03 | 2 | 46.6 | 9.1 | 46.4 | 18.6 |
| 1 1 −1 | 3.6071 | 24.66 | 2 | 41.1 | 6.7 | 42.8 | 15.1 |
| 1 2 1 | 3.5533 | 25.04 | 2 | 97.0 | 36.0 | 14.7 | 1.7 |
| 1 0 2 | 3.5150 | 25.32 | 2 | 55.6 | 11.6 | 28.4 | 6.3 |
| 0 2 2 | 3.3149 | 26.87 | 2 | 38.8 | 5.0 | 57.8 | 23.4 |
| 1 2 0 | 3.2747 | 27.21 | 2 | 79.4 | 20.3 | 21.6 | 3.2 |
| 1 2 2 | 3.1824 | 28.02 | 2 | 40.4 | 4.9 | 18.0 | 2.1 |
| −1 2 1 | 3.1042 | 28.74 | 2 | 187.0 | 100.0 | 127.5 | 100.0 |
| 2 0 0 | 3.0843 | 28.93 | 2 | 62.9 | 11.2 | 15.0 | 1.4 |
| 1 −2 0 | 3.0815 | 28.95 | 2 | 29.5 | 2.4 | 25.1 | 3.8 |
| 1 0 −2 | 3.0720 | 29.04 | 2 | 121.8 | 41.5 | 45.9 | 12.7 |
| 2 1 1 | 3.0244 | 29.51 | 2 | 36.2 | 3.5 | 13.6 | 1.1 |
| 2 0 1 | 3.0234 | 29.52 | 2 | 29.1 | 2.3 | 4.4 | 0.1 |
| 0 1 −2 | 3.0151 | 29.60 | 2 | 12.8 | 0.4 | 24.0 | 3.3 |
| 0 2 −1 | 2.9569 | 30.20 | 2 | 79.9 | 16.4 | 19.5 | 2.1 |
| 2 1 0 | 2.9193 | 30.60 | 2 | 30.8 | 2.4 | 7.0 | 0.3 |
| 1 −1 2 | 2.8084 | 31.84 | 2 | 58.8 | 7.9 | 23.7 | 2.9 |
| 2 −1 0 | 2.7799 | 32.17 | 2 | 44.2 | 4.4 | 15.0 | 1.1 |
| 0 1 3 | 2.7471 | 32.57 | 2 | 43.2 | 4.1 | 15.3 | 1.1 |
| 2 0 −1 | 2.7275 | 32.81 | 2 | 77.5 | 12.9 | 9.8 | 0.5 |
| 2 1 2 | 2.7227 | 32.87 | 2 | 38.0 | 3.1 | 13.5 | 0.9 |
| −1 2 2 | 2.7134 | 32.99 | 2 | 34.7 | 2.6 | 56.1 | 14.9 |
| 1 1 3 | 2.7017 | 33.13 | 2 | 54.4 | 6.2 | 48.5 | 11.1 |
| 1 −2 1 | 2.6685 | 33.56 | 2 | 82.3 | 13.9 | 33.3 | 5.1 |
| 1 2 −1 | 2.6642 | 33.61 | 2 | 29.8 | 1.8 | 63.1 | 18.3 |
| 0 3 1 | 2.6337 | 34.01 | 2 | 37.9 | 2.9 | 10.8 | 0.5 |
| 2 2 1 | 2.6193 | 34.21 | 2 | 71.7 | 10.1 | 23.3 | 2.4 |
| 2 0 2 | 2.6059 | 34.39 | 2 | 79.0 | 12.1 | 10.4 | 0.5 |
| 0 2 3 | 2.5787 | 34.76 | 2 | 64.6 | 7.9 | 11.8 | 0.6 |
| 0 0 3 | 2.5723 | 34.85 | 2 | 95.7 | 17.3 | 22.6 | 2.2 |
| 1 2 3 | 2.5661 | 34.94 | 2 | 53.6 | 5.4 | 15.1 | 1.0 |
| 0 3 2 | 2.5184 | 35.62 | 2 | 53.1 | 5.1 | 49.9 | 10.3 |
| 1 0 3 | 2.5107 | 35.73 | 2 | 52.0 | 4.8 | 14.6 | 0.9 |
| 2 1 −1 | 2.5084 | 35.77 | 2 | 43.0 | 3.3 | 10.7 | 0.5 |
| 2 2 2 | 2.5076 | 35.78 | 2 | 105.8 | 19.9 | 40.6 | 6.7 |
| 1 3 2 | 2.4815 | 36.17 | 2 | 45.0 | 3.5 | 15.9 | 1.0 |
| 0 3 0 | 2.4674 | 36.38 | 2 | 42.3 | 3.1 | 40.1 | 6.4 |
| 2 2 0 | 2.4540 | 36.59 | 2 | 38.0 | 2.4 | 4.3 | 0.1 |
| 1 3 0 | 2.3474 | 38.31 | 2 | 62.9 | 6.1 | 30.5 | 3.3 |
| −1 3 1 | 2.3202 | 38.78 | 2 | 56.1 | 4.7 | 4.8 | 0.1 |
| 2 −2 0 | 2.2931 | 39.26 | 2 | 48.7 | 3.4 | 37.6 | 4.9 |
| −2 2 1 | 2.2651 | 39.76 | 2 | 29.8 | 1.3 | 28.9 | 2.8 |
| 1 0 −3 | 2.2577 | 39.90 | 2 | 45.2 | 2.9 | 31.3 | 3.3 |
| −2 1 2 | 2.2530 | 39.99 | 2 | 42.2 | 2.5 | 27.8 | 2.6 |
| 2 0 −2 | 2.2512 | 40.02 | 2 | 24.1 | 0.8 | 29.9 | 3.0 |
| 1 −3 0 | 2.2384 | 40.26 | 2 | 74.5 | 7.6 | 48.5 | 7.8 |
| 1 3 3 | 2.2183 | 40.64 | 2 | 59.2 | 4.7 | 11.2 | 0.4 |
| 0 3 3 | 2.2099 | 40.80 | 2 | 34.5 | 1.6 | 44.3 | 6.3 |
| −1 3 2 | 2.2059 | 40.88 | 2 | 20.8 | 0.6 | 27.6 | 2.4 |
| 0 1 −3 | 2.2019 | 40.95 | 2 | 76.4 | 7.7 | 40.5 | 5.2 |
| 1 −2 2 | 2.1867 | 41.25 | 2 | 99.4 | 12.8 | 49.6 | 7.8 |
| 1 −1 3 | 2.1478 | 42.03 | 2 | 23.2 | 0.7 | 33.1 | 3.4 |
| 0 3 −1 | 2.1422 | 42.15 | 2 | 61.6 | 4.7 | 10.1 | 0.3 |
| 2 3 1 | 2.1384 | 42.23 | 2 | 72.4 | 6.5 | 39.6 | 4.7 |
| 2 0 3 | 2.1383 | 42.23 | 2 | 47.1 | 2.7 | 14.9 | 0.7 |
| 2 3 2 | 2.1336 | 42.33 | 2 | 54.6 | 3.7 | 27.3 | 2.2 |
| 2 2 −1 | 2.1323 | 42.36 | 2 | 35.5 | 1.5 | 36.6 | 4.0 |
| 1 2 −2 | 2.1219 | 42.57 | 2 | 79.4 | 7.6 | 14.0 | 0.6 |
| 3 1 1 | 2.0786 | 43.50 | 2 | 79.4 | 7.3 | 70.0 | 14.1 |
| 3 0 1 | 2.0649 | 43.81 | 2 | 47.5 | 2.6 | 20.3 | 1.2 |
| 1 1 4 | 2.0585 | 43.95 | 2 | 86.6 | 8.5 | 56.2 | 8.9 |
| 3 0 0 | 2.0562 | 44.00 | 2 | 53.2 | 3.2 | 2.6 | 0.0 |
| 1 2 4 | 2.0473 | 44.20 | 2 | 54.5 | 3.3 | 6.2 | 0.1 |
| 0 2 4 | 2.0272 | 44.67 | 2 | 46.6 | 2.4 | 34.9 | 3.4 |
| 3 1 0 | 2.0173 | 44.90 | 2 | 64.2 | 4.4 | 39.1 | 4.2 |
| 1 1 −3 | 2.0069 | 45.14 | 2 | 48.7 | 2.5 | 29.3 | 2.3 |
| 3 1 2 | 1.9969 | 45.38 | 2 | 56.0 | 3.3 | 30.8 | 2.5 |
| 2 3 0 | 1.9949 | 45.43 | 2 | 19.9 | 0.4 | 57.5 | 8.8 |
| 2 3 3 | 1.9832 | 45.71 | 2 | 69.4 | 5.0 | 44.2 | 5.2 |
| 0 4 1 | 1.9626 | 46.22 | 2 | 51.4 | 2.7 | 30.5 | 2.4 |
| 0 4 2 | 1.9580 | 46.33 | 2 | 52.5 | 2.8 | 19.0 | 0.9 |
| 3 −1 0 | 1.9469 | 46.61 | 2 | 35.6 | 1.3 | 37.2 | 3.5 |
| 3 2 1 | 1.9431 | 46.71 | 2 | 54.3 | 2.9 | 11.0 | 0.3 |
| 3 0 2 | 1.9384 | 46.83 | 2 | 7.7 | 0.1 | 42.2 | 4.5 |
| 1 4 1 | 1.9331 | 46.97 | 2 | 56.5 | 3.1 | 31.2 | 2.5 |
| 0 0 4 | 1.9292 | 47.07 | 2 | 14.4 | 0.2 | 33.1 | 2.8 |
| 1 0 4 | 1.9247 | 47.18 | 2 | 48.9 | 2.3 | 45.1 | 5.1 |
| 3 2 2 | 1.9178 | 47.36 | 2 | 49.2 | 2.3 | 27.6 | 1.9 |
| 2 −1 3 | 1.8903 | 48.10 | 2 | 73.4 | 5.0 | 33.7 | 2.7 |
| −2 1 3 | 1.8858 | 48.22 | 2 | 45.2 | 1.9 | 30.7 | 2.3 |
| 2 −2 2 | 1.8848 | 48.25 | 2 | 66.5 | 4.0 | 38.8 | 3.6 |
| 0 3 4 | 1.8718 | 48.60 | 2 | 33.5 | 1.0 | 36.4 | 3.1 |
| 2 2 4 | 1.8687 | 48.69 | 2 | 70.1 | 4.4 | 15.9 | 0.6 |
| 2 −3 0 | 1.8651 | 48.79 | 2 | 52.3 | 2.4 | 19.5 | 0.9 |
| 1 4 3 | 1.8535 | 49.11 | 2 | 69.8 | 4.3 | 33.9 | 2.7 |
| 3 2 0 | 1.8524 | 49.14 | 2 | 84.1 | 6.2 | 12.8 | 0.4 |
| −1 1 4 | 1.8503 | 49.20 | 2 | 65.3 | 3.7 | 32.7 | 2.5 |
| 2 0 −3 | 1.8449 | 49.36 | 2 | 76.3 | 5.0 | 19.1 | 0.8 |
| 0 2 −3 | 1.8322 | 49.72 | 2 | 74.7 | 4.8 | 23.9 | 1.3 |
| −1 2 4 | 1.8237 | 49.97 | 2 | 62.8 | 3.3 | 15.0 | 0.5 |
| 3 1 3 | 1.8147 | 50.24 | 2 | 62.8 | 3.3 | 32.7 | 2.4 |
| −2 2 3 | 1.8104 | 50.36 | 2 | 80.5 | 5.4 | 49.9 | 5.6 |
| 0 3 −2 | 1.8102 | 50.37 | 2 | 56.1 | 2.6 | 34.4 | 2.6 |
| −2 3 2 | 1.8080 | 50.43 | 2 | 52.9 | 2.3 | 18.7 | 0.8 |
| 2 2 −2 | 1.8036 | 50.57 | 2 | 62.2 | 3.2 | 37.6 | 3.1 |
| 3 2 3 | 1.7888 | 51.01 | 2 | 85.7 | 5.9 | 6.5 | 0.1 |
| 2 4 2 | 1.7766 | 51.39 | 2 | 57.3 | 2.6 | 10.5 | 0.2 |
| 1 0 −4 | 1.7678 | 51.66 | 2 | 57.8 | 2.6 | 9.6 | 0.2 |
| 2 3 4 | 1.7612 | 51.87 | 2 | 77.9 | 4.7 | 45.7 | 4.5 |
| 1 −3 2 | 1.7461 | 52.35 | 2 | 54.8 | 2.3 | 9.3 | 0.2 |
| 2 4 1 | 1.7458 | 52.37 | 2 | 62.0 | 2.9 | 15.6 | 0.5 |
| 2 −3 1 | 1.7444 | 52.41 | 2 | 52.1 | 2.1 | 9.0 | 0.2 |
| 3 0 3 | 1.7372 | 52.64 | 2 | 79.3 | 4.7 | 21.2 | 0.9 |
| 1 3 −2 | 1.7279 | 52.95 | 2 | 51.8 | 2.0 | 45.2 | 4.2 |
| 1 2 −3 | 1.7229 | 53.12 | 2 | 65.9 | 3.2 | 29.2 | 1.8 |
| 2 1 −3 | 1.7078 | 53.62 | 2 | 42.6 | 1.3 | 46.3 | 4.3 |
| 3 −2 1 | 1.6898 | 54.24 | 2 | 62.8 | 2.8 | 16.4 | 0.5 |
| −1 4 3 | 1.6837 | 54.45 | 2 | 23.1 | 0.4 | 36.2 | 2.6 |
| 0 4 −1 | 1.6714 | 54.89 | 2 | 56.4 | 2.2 | 2.0 | 0.0 |
| 2 4 0 | 1.6374 | 56.13 | 2 | 16.3 | 0.2 | 38.4 | 2.8 |
| 1 4 −1 | 1.6256 | 56.57 | 2 | 49.1 | 1.5 | 47.1 | 4.1 |
| 2 2 5 | 1.5804 | 58.34 | 2 | 73.0 | 3.2 | 22.6 | 0.9 |
| 0 5 1 | 1.5587 | 59.23 | 2 | 63.1 | 2.3 | 19.1 | 0.6 |
| −2 4 2 | 1.5521 | 59.51 | 2 | 63.2 | 2.3 | 69.4 | 8.3 |
| 2 −4 0 | 1.5407 | 59.99 | 2 | 45.2 | 1.1 | 43.2 | 3.2 |
| −1 4 4 | 1.5297 | 60.47 | 2 | 50.8 | 1.4 | 44.5 | 3.3 |
| 3 0 4 | 1.5248 | 60.69 | 2 | 68.8 | 2.6 | 26.2 | 1.1 |
| 3 4 3 | 1.5081 | 61.43 | 2 | 71.2 | 2.7 | 44.5 | 3.2 |
| 0 2 −4 | 1.5075 | 61.46 | 2 | 61.8 | 2.0 | 26.6 | 1.2 |
| 4 −1 0 | 1.4894 | 62.29 | 2 | 54.5 | 1.5 | 65.1 | 6.8 |
| 2 0 5 | 1.4706 | 63.17 | 2 | 74.1 | 2.7 | 22.7 | 0.8 |
| −2 4 3 | 1.4706 | 63.18 | 2 | 25.2 | 0.3 | 55.2 | 4.8 |
| 2 −4 1 | 1.4514 | 64.11 | 2 | 48.0 | 1.1 | 49.1 | 3.7 |
| 4 1 −1 | 1.4422 | 64.57 | 2 | 44.5 | 0.9 | 36.8 | 2.1 |
| −1 5 3 | 1.4387 | 64.74 | 2 | 31.0 | 0.5 | 46.3 | 3.2 |
| 4 3 1 | 1.4094 | 66.26 | 2 | 46.3 | 1.0 | 40.8 | 2.4 |
| 1 3 6 | 1.3772 | 68.02 | 2 | 58.0 | 1.4 | 42.1 | 2.5 |
| 4 −2 1 | 1.3685 | 68.51 | 2 | 18.2 | 0.1 | 41.8 | 2.4 |
| 0 5 −1 | 1.3678 | 68.55 | 2 | 51.3 | 1.1 | 47.0 | 3.1 |
| −1 4 5 | 1.3664 | 68.63 | 2 | 26.6 | 0.3 | 39.8 | 2.2 |
| 4 2 4 | 1.3613 | 68.92 | 2 | 74.6 | 2.3 | 32.7 | 1.5 |
| 4 3 0 | 1.3502 | 69.57 | 2 | 47.2 | 0.9 | 61.1 | 5.1 |
| 1 5 5 | 1.3500 | 69.58 | 2 | 54.9 | 1.2 | 41.5 | 2.4 |
| 0 1 6 | 1.3496 | 69.61 | 2 | 46.4 | 0.9 | 64.2 | 5.6 |
| 3 5 2 | 1.3432 | 69.99 | 2 | 59.3 | 1.4 | 59.5 | 4.8 |

### Limits

As a test, six supercells were drawn from the harmonic phonons' own distribution of displacements, with zero-point motion. This is the rms force that the harmonic constants miss in them, as a share of the whole, at the first of 100, 300 and 600 K where it passes 40%. The test's supercell is smaller than the phonons', and has harmonic constants of its own. A large share need not shift an element's mean frequency much.

| T (K) | All atoms of S11 | B | O | Mn | Ag |
| --- | --- | --- | --- | --- | --- |
| 600 | 33% | 29% | 35% | 31% | 62% |

Texture, absorption, anomalous scattering and diffuse scattering are left out. The neutron pattern is the nuclei's alone, with no magnetic lines. Neutrons are strongly absorbed by natural B, and that absorption is left out. For Ag in S11 62% of the rms force isn't harmonic at 600 K, so that element's motion is rough from there. No separate long-range electric term is added to the phonons, so the splitting of longitudinal from transverse optical modes is missing at Γ and rough near it. Fluorescence from Mn would raise the background at this wavelength (copper Kα₁).

## Local structure and the atoms' vibrations of polymorph S11

The phonons here are calculated in the learned interatomic potential that was used for the structure search.

Total scattering and X-ray absorption fine structure see distances between atoms, blurred by vibration. Neighbours tend to move together, so the blur is less than their separate motions would give. For two atoms joined by the unit vector d, the mean square relative displacement is σ² = d·U₁·d + d·U₂·d − 2⟨(d·u₁)(d·u₂)⟩, where U is an atom's own mean square displacement and the last term is summed over all the phonons with their phases.

### Polymorph S11

The phonons are the learned potential's, from a supercell of 3564 atoms and a mesh of 8×8×8 wave vectors. Distances are those of its static structure, with no thermal expansion.

#### Near contacts

Each row is a set of contacts that symmetry makes equal, in the first shell of its two elements. Two elements are listed if their shortest distance is within 1.25 times the larger of their nearest-neighbour distances. A shell ends at the widest gap in their distances that begins within 1.35 times the shortest. σ² is in Å². The last column is the share of the two atoms' separate motion at 300 K that their moving together removes.

| Pair | Length (Å) | In the primitive cell | σ² at 20 K | σ² at 100 K | σ² at 200 K | σ² at 300 K | σ² at 450 K | σ² at 600 K | Correlation |
| --- | --- | --- | --- | --- | --- | --- | --- | --- | --- |
| B–O | 1.338 | 1 | 0.0020 | 0.0020 | 0.0020 | 0.0020 | 0.0021 | 0.0022 | 79% |
| B–O | 1.339 | 1 | 0.0020 | 0.0020 | 0.0020 | 0.0020 | 0.0021 | 0.0023 | 81% |
| B–O | 1.348 | 1 | 0.0020 | 0.0020 | 0.0020 | 0.0020 | 0.0021 | 0.0022 | 84% |
| B–O | 1.349 | 1 | 0.0020 | 0.0020 | 0.0020 | 0.0020 | 0.0021 | 0.0023 | 83% |
| B–O | 1.349 | 1 | 0.0020 | 0.0020 | 0.0020 | 0.0021 | 0.0022 | 0.0023 | 83% |
| B–O | 1.350 | 1 | 0.0020 | 0.0020 | 0.0020 | 0.0020 | 0.0021 | 0.0022 | 87% |
| B–O | 1.353 | 1 | 0.0020 | 0.0021 | 0.0021 | 0.0021 | 0.0022 | 0.0023 | 86% |
| B–O | 1.354 | 1 | 0.0020 | 0.0020 | 0.0020 | 0.0020 | 0.0021 | 0.0023 | 83% |
| B–O | 1.356 | 1 | 0.0020 | 0.0020 | 0.0020 | 0.0020 | 0.0021 | 0.0023 | 84% |
| B–O | 1.356 | 1 | 0.0020 | 0.0020 | 0.0020 | 0.0020 | 0.0021 | 0.0023 | 88% |
| B–O | 1.358 | 1 | 0.0020 | 0.0020 | 0.0020 | 0.0021 | 0.0022 | 0.0023 | 88% |
| B–O | 1.359 | 1 | 0.0020 | 0.0020 | 0.0020 | 0.0020 | 0.0021 | 0.0023 | 83% |
| B–O | 1.361 | 1 | 0.0020 | 0.0020 | 0.0020 | 0.0021 | 0.0022 | 0.0023 | 83% |
| B–O | 1.367 | 1 | 0.0021 | 0.0021 | 0.0021 | 0.0021 | 0.0022 | 0.0024 | 84% |
| B–O | 1.367 | 1 | 0.0021 | 0.0021 | 0.0021 | 0.0021 | 0.0022 | 0.0024 | 82% |
| B–O | 1.369 | 1 | 0.0021 | 0.0021 | 0.0021 | 0.0021 | 0.0022 | 0.0024 | 86% |
| B–O | 1.370 | 1 | 0.0021 | 0.0021 | 0.0021 | 0.0021 | 0.0022 | 0.0024 | 86% |
| B–O | 1.371 | 1 | 0.0021 | 0.0021 | 0.0021 | 0.0021 | 0.0022 | 0.0024 | 83% |
| B–O | 1.371 | 1 | 0.0020 | 0.0020 | 0.0021 | 0.0021 | 0.0022 | 0.0024 | 82% |
| B–O | 1.375 | 1 | 0.0021 | 0.0021 | 0.0022 | 0.0022 | 0.0023 | 0.0025 | 86% |
| B–O | 1.383 | 1 | 0.0021 | 0.0022 | 0.0022 | 0.0022 | 0.0023 | 0.0025 | 87% |
| B–O | 1.384 | 1 | 0.0021 | 0.0021 | 0.0022 | 0.0022 | 0.0023 | 0.0025 | 84% |
| B–O | 1.386 | 1 | 0.0022 | 0.0022 | 0.0022 | 0.0023 | 0.0024 | 0.0026 | 84% |
| B–O | 1.386 | 1 | 0.0022 | 0.0022 | 0.0022 | 0.0023 | 0.0024 | 0.0026 | 87% |
| B–O | 1.388 | 1 | 0.0022 | 0.0022 | 0.0022 | 0.0023 | 0.0024 | 0.0026 | 92% |
| B–O | 1.388 | 1 | 0.0022 | 0.0022 | 0.0022 | 0.0023 | 0.0024 | 0.0026 | 90% |
| B–O | 1.388 | 1 | 0.0022 | 0.0022 | 0.0022 | 0.0023 | 0.0025 | 0.0027 | 83% |
| B–O | 1.389 | 1 | 0.0022 | 0.0022 | 0.0022 | 0.0023 | 0.0024 | 0.0026 | 84% |
| B–O | 1.393 | 1 | 0.0022 | 0.0022 | 0.0022 | 0.0023 | 0.0024 | 0.0026 | 84% |
| B–O | 1.398 | 1 | 0.0022 | 0.0022 | 0.0023 | 0.0023 | 0.0024 | 0.0027 | 85% |
| B–O | 1.418 | 1 | 0.0024 | 0.0024 | 0.0024 | 0.0025 | 0.0026 | 0.0029 | 80% |
| B–O | 1.446 | 1 | 0.0026 | 0.0026 | 0.0027 | 0.0027 | 0.0030 | 0.0034 | 76% |
| B–O | 1.459 | 1 | 0.0027 | 0.0027 | 0.0027 | 0.0028 | 0.0030 | 0.0034 | 82% |
| B–O | 1.464 | 1 | 0.0027 | 0.0027 | 0.0027 | 0.0028 | 0.0031 | 0.0035 | 77% |
| B–O | 1.471 | 1 | 0.0028 | 0.0028 | 0.0028 | 0.0030 | 0.0033 | 0.0037 | 88% |
| B–O | 1.480 | 1 | 0.0029 | 0.0029 | 0.0029 | 0.0031 | 0.0034 | 0.0039 | 84% |
| B–O | 1.486 | 1 | 0.0028 | 0.0029 | 0.0029 | 0.0031 | 0.0034 | 0.0039 | 78% |
| B–O | 1.516 | 1 | 0.0032 | 0.0032 | 0.0034 | 0.0036 | 0.0042 | 0.0049 | 84% |
| Mn–O | 1.811 | 1 | 0.0019 | 0.0019 | 0.0021 | 0.0023 | 0.0028 | 0.0034 | 78% |
| Mn–O | 1.829 | 1 | 0.0021 | 0.0021 | 0.0023 | 0.0025 | 0.0030 | 0.0037 | 84% |
| Mn–O | 1.851 | 1 | 0.0022 | 0.0022 | 0.0023 | 0.0026 | 0.0033 | 0.0040 | 88% |
| Mn–O | 1.890 | 1 | 0.0023 | 0.0024 | 0.0027 | 0.0031 | 0.0040 | 0.0050 | 72% |
| Mn–O | 1.939 | 1 | 0.0024 | 0.0025 | 0.0028 | 0.0033 | 0.0041 | 0.0051 | 80% |
| Mn–O | 1.995 | 1 | 0.0029 | 0.0030 | 0.0034 | 0.0041 | 0.0054 | 0.0068 | 73% |
| Ag–O | 2.153 | 1 | 0.0025 | 0.0028 | 0.0035 | 0.0044 | 0.0059 | 0.0076 | 70% |
| Ag–O | 2.182 | 1 | 0.0028 | 0.0030 | 0.0038 | 0.0048 | 0.0065 | 0.0084 | 70% |
| Ag–O | 2.284 | 1 | 0.0030 | 0.0036 | 0.0051 | 0.0067 | 0.0094 | 0.0122 | 58% |
| Ag–O | 2.330 | 1 | 0.0037 | 0.0043 | 0.0060 | 0.0080 | 0.0114 | 0.0148 | 62% |
| Ag–O | 2.459 | 1 | 0.0035 | 0.0046 | 0.0069 | 0.0095 | 0.0135 | 0.0177 | 44% |
| Ag–O | 2.487 | 1 | 0.0043 | 0.0064 | 0.0104 | 0.0146 | 0.0213 | 0.0280 | 41% |
| Ag–O | 2.500 | 1 | 0.0053 | 0.0088 | 0.0147 | 0.0211 | 0.0309 | 0.0408 | 46% |
| Ag–O | 2.511 | 1 | 0.0058 | 0.0088 | 0.0144 | 0.0205 | 0.0299 | 0.0395 | 47% |

Where a shell is narrow, a measurement sees its thermal σ² and the static variance of its lengths added together. By kind, and split at any gap of over 0.2 Å, these are:

| Pair | Contacts in the primitive cell | Mean length (Å) | Static variance (Å²) | Thermal σ² at 20 K (Å²) | At 300 K | Range of lengths (Å) | Range of σ² at 300 K |
| --- | --- | --- | --- | --- | --- | --- | --- |
| B–O | 38 | 1.389 | 0.0020 | 0.0022 | 0.0023 | 1.338 to 1.516 | 0.0020 to 0.0036 |
| Mn–O | 6 | 1.886 | 0.0041 | 0.0023 | 0.0030 | 1.811 to 1.995 | 0.0023 to 0.0041 |
| Ag–O | 8 | 2.363 | 0.0187 | 0.0039 | 0.0112 | 2.153 to 2.511 | 0.0044 to 0.0211 |

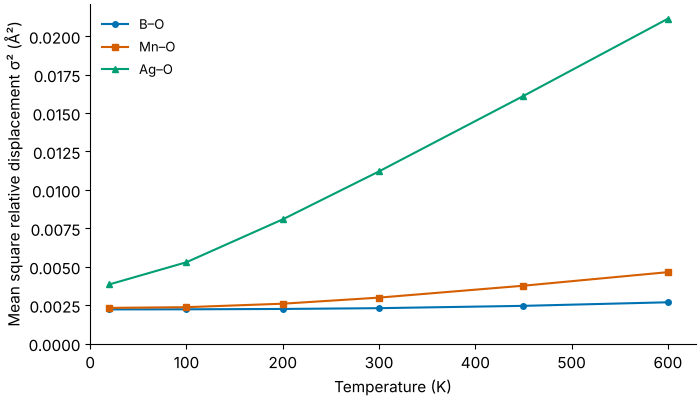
The mean σ² of each kind of near contact in S11. A stiff bond has a small value that rises slowly.

#### Pair distribution

Every pair within 13.5 Å adds a Gaussian of variance σ² at its distance. With ρᵢⱼ(r) the pairs of two elements per Å and per atom, each counted from both of its atoms, ρ the atoms per Å³ and w an element's weight, G(r) = Σ wᵢ·wⱼ·ρᵢⱼ(r)/(⟨w⟩²·r) − 4πr·ρ. Here ρ = 1/10.726. For X-rays w is taken as the atomic number, and for neutrons it is the natural element's scattering length in pymatgen's table. That length is negative for Mn, whose pairs with the other elements give negative peaks. At 300 K, in 1/Å²:

| r (Å) | X-rays | neutrons |
| --- | --- | --- |
| 1.20 | −1.39 | −1.38 |
| 1.30 | 0.23 | 2.81 |
| 1.40 | 2.18 | 7.81 |
| 1.50 | −0.93 | 0.28 |
| 1.60 | −1.80 | −1.68 |
| 1.70 | −1.92 | −2.01 |
| 1.80 | −0.65 | −2.62 |
| 1.90 | −0.72 | −2.75 |
| 2.00 | −1.59 | −2.56 |
| 2.10 | −1.50 | −2.22 |
| 2.20 | −0.74 | −1.70 |
| 2.30 | 1.03 | 1.70 |
| 2.40 | 2.53 | 4.79 |
| 2.50 | −0.23 | 0.26 |
| 2.60 | −1.13 | −0.98 |
| 2.70 | −1.33 | −0.59 |
| 2.80 | −1.19 | −0.93 |
| 2.90 | −0.81 | −1.23 |
| 3.00 | −0.45 | −0.98 |
| 3.10 | −0.36 | −0.38 |
| 3.20 | −0.08 | 0.01 |
| 3.30 | 0.64 | 0.02 |
| 3.40 | 1.14 | −0.22 |
| 3.50 | 0.71 | −0.11 |
| 3.60 | 0.73 | 1.62 |
| 3.70 | 0.52 | 1.43 |
| 3.80 | −0.10 | −0.05 |
| 3.90 | −0.35 | −0.34 |
| 4.00 | −0.26 | −0.23 |
| 4.10 | 0.20 | 0.06 |
| 4.20 | 0.51 | −0.12 |
| 4.30 | 0.82 | 0.32 |
| 4.40 | 1.08 | 0.89 |
| 4.50 | 1.11 | 1.10 |
| 4.60 | 0.95 | 1.03 |
| 4.70 | 0.60 | 0.87 |
| 4.80 | −0.03 | 0.46 |
| 4.90 | −0.72 | −0.20 |
| 5.00 | −1.15 | −0.72 |
| 5.10 | −1.43 | −0.98 |
| 5.20 | −1.39 | −0.83 |
| 5.30 | −0.83 | −0.75 |
| 5.40 | −0.07 | −0.61 |
| 5.50 | −0.24 | −0.37 |
| 5.60 | −0.74 | −0.46 |
| 5.70 | −0.98 | −0.44 |
| 5.80 | −0.91 | −0.34 |
| 5.90 | −0.60 | −0.25 |
| 6.00 | −0.09 | −0.38 |
| 6.10 | 0.49 | −0.50 |
| 6.20 | 1.29 | −0.02 |
| 6.30 | 1.56 | 0.53 |
| 6.40 | 1.18 | 0.56 |
| 6.50 | 0.55 | 0.42 |
| 6.60 | −0.10 | 0.45 |
| 6.70 | −0.52 | 0.48 |
| 6.80 | −0.59 | 0.74 |
| 6.90 | −0.41 | 0.89 |
| 7.00 | −0.30 | 0.59 |
| 7.10 | −0.33 | 0.22 |
| 7.20 | −0.09 | 0.22 |
| 7.30 | 0.20 | 0.23 |
| 7.40 | 0.17 | 0.08 |
| 7.50 | −0.01 | 0.07 |
| 7.60 | 0.02 | −0.09 |
| 7.70 | 0.45 | −0.46 |
| 7.80 | 0.85 | −0.64 |
| 7.90 | 0.74 | −0.38 |
| 8.00 | 0.55 | 0.12 |

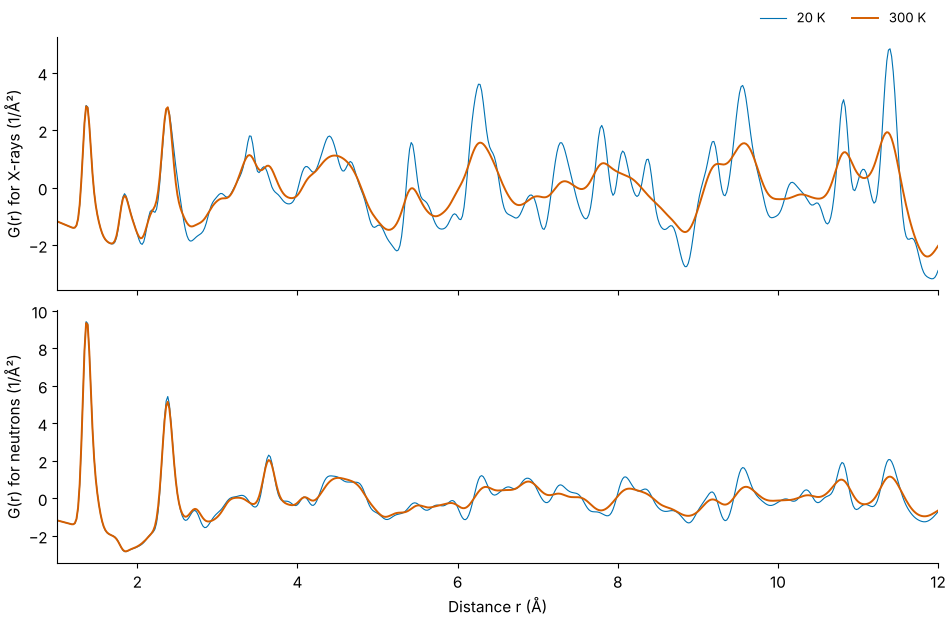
The reduced pair distribution function of S11 at 20 and 300 K, weighted for X-rays and for neutrons. The peaks' widths come from harmonic vibration alone, with no instrument's blur.

#### Kinetic energies and isotopes

An atom's kinetic energy K is half of its share of every mode's energy, and its mean force constant is its mass times its mean square angular frequency. K exceeds the classical 3kT/2 by an amount that, when hot, goes as the force constant over the mass, so among one element's sites the stiffest draws the heavy isotopes most. Modes too soft to count elsewhere are given their classical energy here. For a nominal isotope one unit heavier than the element's mean mass m, whether or not it has one, ln β = (K/kT − 3/2)/(m + 1), to first order in the mass. For the first site below at 300 K that is (92.220/25.852 − 1.5)/(10.81 + 1) = 175.04×10⁻³. Between two phases at equilibrium the difference of their 1000 ln β is the vibrational part of the fractionation, per thousand. In the heaviest elements the nucleus's size matters more.

| Element | Atoms | Nearest neighbour (Å) | K at 20 K (meV) | K at 300 K | K at 600 K | Force constant (N/m) | 1000 ln β at 300 K | At 600 K |
| --- | --- | --- | --- | --- | --- | --- | --- | --- |
| B | 1 | 1.348 | 86.396 | 92.220 | 112.219 | 682 | 175.04 | 56.77 |
| B | 1 | 1.349 | 84.803 | 90.398 | 110.792 | 651 | 169.07 | 54.43 |
| B | 1 | 1.446 | 80.217 | 84.784 | 105.554 | 525 | 150.68 | 45.85 |
| B | 1 | 1.350 | 86.371 | 92.306 | 112.301 | 684 | 175.32 | 56.90 |
| B | 1 | 1.361 | 86.918 | 92.729 | 112.599 | 690 | 176.71 | 57.39 |
| B | 1 | 1.353 | 85.650 | 91.362 | 111.459 | 664 | 172.23 | 55.52 |
| B | 1 | 1.356 | 86.231 | 92.232 | 112.246 | 683 | 175.08 | 56.81 |
| B | 1 | 1.367 | 85.546 | 91.468 | 111.686 | 671 | 172.58 | 55.89 |
| B | 1 | 1.338 | 84.329 | 90.012 | 110.433 | 642 | 167.81 | 53.84 |
| B | 1 | 1.349 | 84.004 | 89.930 | 110.341 | 639 | 167.54 | 53.69 |
| B | 1 | 1.339 | 82.876 | 88.687 | 109.432 | 620 | 163.47 | 52.20 |
| B | 1 | 1.418 | 78.908 | 83.774 | 104.975 | 515 | 147.38 | 44.90 |
| O | 1 | 1.370 | 53.624 | 66.527 | 94.485 | 473 | 63.14 | 19.26 |
| O | 1 | 1.353 | 48.296 | 61.594 | 91.194 | 378 | 51.92 | 15.52 |
| O | 1 | 1.369 | 55.415 | 66.278 | 94.038 | 456 | 62.58 | 18.75 |
| O | 1 | 1.383 | 54.092 | 66.678 | 94.568 | 475 | 63.49 | 19.36 |
| O | 1 | 1.338 | 46.581 | 60.888 | 91.015 | 378 | 50.31 | 15.31 |
| O | 1 | 1.339 | 49.336 | 61.441 | 91.110 | 377 | 51.57 | 15.42 |
| O | 1 | 1.349 | 49.746 | 61.630 | 91.076 | 373 | 52.00 | 15.38 |
| O | 1 | 1.388 | 54.823 | 65.138 | 93.140 | 428 | 59.98 | 17.73 |
| O | 1 | 1.356 | 53.201 | 66.485 | 94.965 | 499 | 63.05 | 19.81 |
| O | 1 | 1.359 | 53.229 | 66.431 | 94.825 | 493 | 62.93 | 19.65 |
| O | 1 | 1.350 | 54.773 | 65.994 | 94.019 | 460 | 61.93 | 18.73 |
| O | 1 | 1.361 | 52.559 | 66.126 | 94.525 | 481 | 62.23 | 19.31 |
| O | 1 | 1.356 | 53.406 | 67.014 | 94.972 | 491 | 64.25 | 19.82 |
| O | 1 | 1.367 | 53.734 | 66.442 | 94.485 | 474 | 62.95 | 19.26 |
| O | 1 | 1.354 | 52.411 | 66.199 | 94.560 | 481 | 62.40 | 19.35 |
| O | 1 | 1.367 | 56.459 | 67.492 | 94.868 | 481 | 65.34 | 19.70 |
| O | 1 | 1.371 | 52.779 | 66.264 | 94.408 | 473 | 62.54 | 19.17 |
| O | 1 | 1.375 | 54.348 | 65.685 | 93.720 | 448 | 61.23 | 18.39 |
| O | 1 | 1.349 | 51.844 | 65.264 | 94.088 | 471 | 60.27 | 18.81 |
| O | 1 | 1.348 | 55.045 | 67.116 | 94.953 | 489 | 64.49 | 19.79 |
| O | 1 | 1.471 | 57.729 | 66.563 | 93.703 | 438 | 63.23 | 18.37 |
| Mn | 1 | 1.811 | 33.553 | 49.829 | 83.551 | 540 | 7.64 | 2.07 |
| Ag | 1 | 2.153 | 8.386 | 39.915 | 78.145 | 102 | 0.40 | 0.10 |
| Ag | 1 | 2.284 | 8.310 | 39.571 | 77.960 | 70 | 0.28 | 0.07 |

### Limits

As a test, six supercells were drawn from the harmonic phonons' own distribution of displacements, with zero-point motion. This is the rms force that the harmonic constants miss in them, as a share of the whole, at the first of 100, 300 and 600 K where it passes 40%. The test's supercell is smaller than the phonons', and has harmonic constants of its own. A large share need not shift an element's mean frequency much.

| T (K) | All atoms of S11 | B | O | Mn | Ag |
| --- | --- | --- | --- | --- | --- |
| 600 | 33% | 29% | 35% | 31% | 62% |

The motion is harmonic, so the peaks are symmetric. These values have no error bar of their own. The potential has no spins, so magnetic order, its heat capacity and its coupling to the lattice are left out. For Ag in S11 62% of the rms force isn't harmonic at 600 K, so that element's motion is rough from there. No separate long-range electric term is added to the phonons, so the splitting of longitudinal from transverse optical modes is missing at Γ and rough near it. Neutrons are strongly absorbed by natural B, and that absorption is left out.

## Optical properties of MnAg2B12O21 in polymorph S11

It is one ordered structure, in space group P1.

#### Set-up

The cell has 36 atoms, and these vectors in Å, which fix the axes x, y and z and all fractional coordinates: a₁ = (6.2733, 0.0435, 0.0237); a₂ = (1.0435, 7.8366, -0.0548); a₃ = (1.5633, 2.8774, 7.6711). The ground state is that of r²SCAN+rVV10 in VASP, at 600 eV on a 3×3×2 mesh, with 215 valence electrons. A Hubbard U − J of 1.6 eV on the d shell of Mn is added, as calculated in VASP for this composition, chosen within the range tried to match HSE06's moment, and the structure is kept as it was relaxed, without a U and with the relaxation's own spins. The spins are parallel, as in the relaxation, which need not be the lowest order.

```
       N       E                     dE             d eps       ncg     rms          rms(c)
DAV:   1     0.399792539063E+04    0.39979E+04   -0.11464E+05  6648   0.189E+03
DAV:   2     0.190109826173E+03   -0.38078E+04   -0.35430E+04  8360   0.101E+03
DAV:   3    -0.414172639586E+03   -0.60428E+03   -0.57583E+03 10576   0.380E+02
DAV:   4    -0.460347162700E+03   -0.46175E+02   -0.44797E+02 11224   0.126E+02
DAV:   5    -0.462750084544E+03   -0.24029E+01   -0.23214E+01  9856   0.234E+01
DAV:   6    -0.462997368762E+03   -0.24728E+00   -0.24323E+00 10856   0.887E+00    0.407E+01
DAV:   7    -0.351731692374E+03    0.11127E+03   -0.88797E+01 10328   0.788E+01    0.323E+01
DAV:   8    -0.348505104300E+03    0.32266E+01   -0.12072E+02 10752   0.723E+01    0.194E+01
DAV:   9    -0.344033325196E+03    0.44718E+01   -0.13286E+01 10800   0.326E+01    0.115E+01
DAV:  10    -0.343410208294E+03    0.62312E+00   -0.32224E+00 11128   0.251E+01    0.743E+00
DAV:  11    -0.343381080091E+03    0.29128E-01   -0.19825E+00 10432   0.193E+01    0.269E+00
DAV:  12    -0.343455971697E+03   -0.74892E-01   -0.38796E-01 10776   0.604E+00    0.177E+00
DAV:  13    -0.343443387845E+03    0.12584E-01   -0.19444E-01 10264   0.721E+00    0.652E-01
DAV:  14    -0.343449555012E+03   -0.61672E-02   -0.37358E-02 11088   0.225E+00    0.298E-01
DAV:  15    -0.343449842032E+03   -0.28702E-03   -0.48496E-03 10504   0.116E+00    0.179E-01
DAV:  16    -0.343450526173E+03   -0.68414E-03   -0.17486E-03 10032   0.467E-01    0.737E-02
DAV:  17    -0.343450634662E+03   -0.10849E-03   -0.27780E-04 10800   0.191E-01    0.395E-02
DAV:  18    -0.343450664837E+03   -0.30175E-04   -0.96923E-05  9640   0.879E-02    0.224E-02
DAV:  19    -0.343450666507E+03   -0.16696E-05   -0.14435E-05  4392   0.493E-02
   1 F= -.34345067E+03 E0= -.34345067E+03  d E =-.172986E-56  mag=     3.0000
```

Its density was then held while many empty bands were found on other meshes. ε₂ is the sum of the squared dipoles of all the vertical transitions at each energy, integrated by tetrahedra, and ε₁ follows from it by the Kramers–Kronig relation. This treats electrons and holes as independent, so it has no excitons, no local fields and no transitions that need a phonon. These are the optical run's main settings.

```
ENCUT = 600
NBANDS = 227
ISMEAR = -5
SIGMA = 0.03
ISPIN = 2
LDAU = True
LDAUL = -1 -1 2 -1
LDAUU = 0.0 0.0 1.6 0.0
METAGGA = R2SCAN
LUSE_VDW = True
BPARAM = 11.95
CPARAM = 0.0093
ICHARG = 11
LOPTICS = True
OMEGAMAX = 120
NEDOS = 12001
CSHIFT = 1e-06
```

#### Convergence

On the 3×2×2 mesh VASP's real part begins with the static tensor:

```
  frequency dependent      REAL DIELECTRIC FUNCTION (independent particle, no local field effects) density-density
     E(ev)        X           Y           Z          XY          YZ          ZX
    0.000000    3.128425    2.873131    3.131629    0.147636   -0.084119    0.097344
```

On the 4×3×3 mesh VASP's real part begins with the static tensor:

```
  frequency dependent      REAL DIELECTRIC FUNCTION (independent particle, no local field effects) density-density
     E(ev)        X           Y           Z          XY          YZ          ZX
    0.000000    3.140511    2.890051    3.140258    0.147541   -0.083169    0.097791
```

| Mesh | Distinct points | Bands | Complete to (eV) | Least direct gap (eV) | ε₁(0) along x | Along y | Along z | Mean |
| --- | --- | --- | --- | --- | --- | --- | --- | --- |
| 3×2×2 | 8 | 232 | 25.52 | 1.700 | 3.128 | 2.873 | 3.132 | 3.044 |
| 4×3×3 | 19 | 240 | 26.51 | 1.706 | 3.140 | 2.890 | 3.140 | 3.057 |

A run is complete up to its top band's lowest level, measured from the valence top. VASP rounds the number of bands up to suit its processors, so two meshes can have unlike numbers. The finer mesh is the one used from here on. As a check, the static limit was also summed directly from the dipoles at the mesh's points, as ε = 1 + (8π e²/V) Σ w r²/ΔE, where r² is the squared dipole as a mean over x, y and z, with e² = 14.400 eV Å, V = 377.54 Å³ and w each point's weight with its spins. That gives 3.055, against 3.057 from VASP. Up to 23 eV, where both runs are complete, this sum is 2.907 on the coarser mesh and 2.907 on the finer. The table shows how this sum and the oscillator strengths build up with the transitions' energy.

| Up to (eV) | ε₁(0) so far | Electrons' worth of strength |
| --- | --- | --- |
| 2 | 1.022 | 0.02 |
| 3 | 1.054 | 0.08 |
| 4 | 1.189 | 0.56 |
| 5 | 1.315 | 1.25 |
| 6 | 1.420 | 2.11 |
| 7 | 1.512 | 3.19 |
| 8 | 1.648 | 5.31 |
| 9 | 1.815 | 8.65 |
| 10 | 1.988 | 12.89 |
| 12 | 2.198 | 19.76 |
| 14 | 2.349 | 26.71 |
| 16 | 2.496 | 35.84 |
| 18 | 2.644 | 47.49 |
| 20 | 2.775 | 60.36 |
| 22 | 2.872 | 72.01 |
| 24 | 2.938 | 81.61 |
| 26 | 2.985 | 89.63 |
| 28 | 3.016 | 95.80 |
| 30 | 3.032 | 99.40 |
| all | 3.055 | 109.31 |

A complete set of bands would give about the cell's 215 electrons, so 106 are missing, all in transitions above 26.51 eV. One electron's strength at the energy ΔE adds (4π e² ħ²/mV)/ΔE² = 3.65 eV²/ΔE² to the static permittivity. So the permittivity here is too low, by at most 106 × 3.65/26.51² = 0.55, and by less as far as those transitions lie higher.

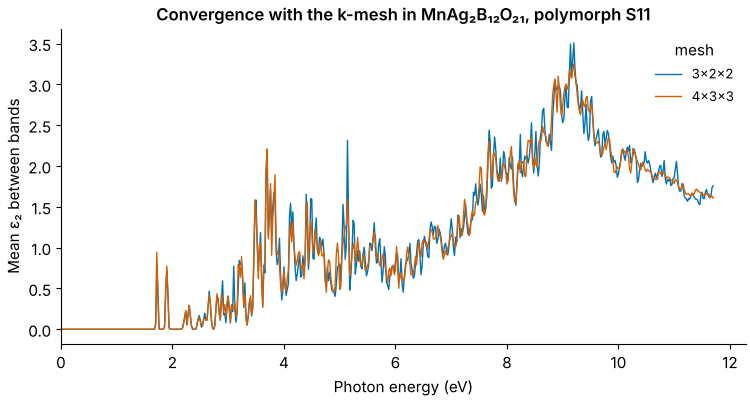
The mean ε₂ of transitions between bands on each k-mesh, as calculated, with no shift and no further smoothing.

#### The gap

The band edges were sought on the finer mesh and in a further run at the held density, at Γ and at the points where the band edges lay without a U. These are VASP's levels in eV round the gap, where the edges and the least direct gap lie.

```
 spin component 2
 k-point     2 :       0.5000    0.0000    0.3333
  band No.  band energies     occupation
    105       1.8769      1.00000
    106       2.1077      1.00000
    107       4.6681      0.00000
    108       4.6918      0.00000
 spin component 1
 k-point     3 :       0.0000    0.3333    0.3333
  band No.  band energies     occupation
    108       1.9227      1.00000
    109       2.0688      1.00000
    110       3.7900      0.00000
    111       4.3521      0.00000
 spin component 1
 k-point     1 :      -0.2500   -0.3333    0.3333
  band No.  band energies     occupation
    108       1.8770      1.00000
    109       2.1020      1.00000
    110       3.8075      0.00000
    111       4.3724      0.00000
```

So r²SCAN+rVV10+U has the valence top at (0.5, 0, 0.333), spin 2 and the conduction bottom at (0, 0.333, 0.333), spin 1, and its gap is 3.7900 − 2.1077 = 1.682 eV. The least direct gap is 1.706 eV, at (-0.25, -0.333, 0.333), spin 1.

A semilocal functional tends to make gaps too narrow, so the levels were calculated again in the hybrid HSE06, with no U. A gap needs fewer k-points than a spectrum does. It was run at 500 eV on a 2×2×2 mesh, with the points where the band edges lay without a U added at no weight where the mesh lacks them. r²SCAN+U was run first with the same settings and no rVV10, to give the starting orbitals and a gap to compare with.

```
 spin component 1
 k-point     1 :       0.0000    0.0000    0.0000
  band No.  band energies     occupation
    108       1.9452      1.00000
    109       2.0849      1.00000
    110       3.8008      0.00000
    111       4.3636      0.00000
 k-point     2 :       0.5000    0.0000    0.0000
  band No.  band energies     occupation
    108       1.9247      1.00000
    109       2.0389      1.00000
    110       3.8010      0.00000
    111       4.4168      0.00000
 k-point     3 :       0.0000    0.5000    0.0000
  band No.  band energies     occupation
    108       1.9216      1.00000
    109       2.0902      1.00000
    110       3.8109      0.00000
    111       4.3687      0.00000
 k-point     4 :       0.5000    0.5000    0.0000
  band No.  band energies     occupation
    108       1.9243      1.00000
    109       2.0662      1.00000
    110       3.8068      0.00000
    111       4.3991      0.00000
 k-point     5 :       0.0000    0.0000    0.5000
  band No.  band energies     occupation
    108       1.9049      1.00000
    109       2.0969      1.00000
    110       3.8248      0.00000
    111       4.3699      0.00000
 k-point     6 :       0.5000    0.0000    0.5000
  band No.  band energies     occupation
    108       1.8876      1.00000
    109       2.1230      1.00000
    110       3.8132      0.00000
    111       4.4186      0.00000
 k-point     7 :       0.0000    0.5000    0.5000
  band No.  band energies     occupation
    108       1.9354      1.00000
    109       2.0755      1.00000
    110       3.7978      0.00000
    111       4.3599      0.00000
 k-point     8 :       0.5000    0.5000    0.5000
  band No.  band energies     occupation
    108       1.8697      1.00000
    109       2.0854      1.00000
    110       3.8092      0.00000
    111       4.3914      0.00000
 k-point     9 :       0.5000    0.0000    0.3333
  band No.  band energies     occupation
    108       1.8934      1.00000
    109       2.1054      1.00000
    110       3.8101      0.00000
    111       4.4181      0.00000
 k-point    10 :       0.0000    0.3333    0.3333
  band No.  band energies     occupation
    108       1.9374      1.00000
    109       2.0780      1.00000
    110       3.7987      0.00000
    111       4.3607      0.00000
 spin component 2
 k-point     1 :       0.0000    0.0000    0.0000
  band No.  band energies     occupation
    105       1.9334      1.00000
    106       2.0897      1.00000
    107       4.6951      0.00000
    108       4.7460      0.00000
 k-point     2 :       0.5000    0.0000    0.0000
  band No.  band energies     occupation
    105       1.9291      1.00000
    106       2.0547      1.00000
    107       4.6821      0.00000
    108       4.7156      0.00000
 k-point     3 :       0.0000    0.5000    0.0000
  band No.  band energies     occupation
    105       1.9196      1.00000
    106       2.0922      1.00000
    107       4.6877      0.00000
    108       4.8006      0.00000
 k-point     4 :       0.5000    0.5000    0.0000
  band No.  band energies     occupation
    105       1.9223      1.00000
    106       2.0823      1.00000
    107       4.6974      0.00000
    108       4.7414      0.00000
 k-point     5 :       0.0000    0.0000    0.5000
  band No.  band energies     occupation
    105       1.9091      1.00000
    106       2.1054      1.00000
    107       4.6870      0.00000
    108       4.7543      0.00000
 k-point     6 :       0.5000    0.0000    0.5000
  band No.  band energies     occupation
    105       1.8818      1.00000
    106       2.1330      1.00000
    107       4.6833      0.00000
    108       4.7040      0.00000
 k-point     7 :       0.0000    0.5000    0.5000
  band No.  band energies     occupation
    105       1.9181      1.00000
    106       2.0650      1.00000
    107       4.6988      0.00000
    108       4.8075      0.00000
 k-point     8 :       0.5000    0.5000    0.5000
  band No.  band energies     occupation
    105       1.8851      1.00000
    106       2.0845      1.00000
    107       4.6998      0.00000
    108       4.7482      0.00000
 k-point     9 :       0.5000    0.0000    0.3333
  band No.  band energies     occupation
    105       1.8910      1.00000
    106       2.1176      1.00000
    107       4.6831      0.00000
    108       4.7071      0.00000
 k-point    10 :       0.0000    0.3333    0.3333
  band No.  band energies     occupation
    105       1.9208      1.00000
    106       2.0720      1.00000
    107       4.6978      0.00000
    108       4.7934      0.00000
```

Its gap is 3.7978 − 2.1330 = 1.665 eV, and its least direct gap among these few points 1.690 eV. The hybrid then took these settings and cycles.

```
ENCUT = 500
NBANDS = 120
ISPIN = 2
GGA = PE
LHFCALC = True
HFSCREEN = 0.20787
PRECFOCK = Fast
```

```
       N       E                     dE             d eps       ncg     rms          rms(c)
DAV:   1    -0.327973717509E+03   -0.32797E+03   -0.27909E+00  7656   0.170E+01    0.143E+00
DAV:   2    -0.327970755897E+03    0.29616E-02   -0.19717E-01  8904   0.823E+00    0.944E-01
DAV:   3    -0.327964356200E+03    0.63997E-02   -0.42113E-02  9280   0.344E+00    0.605E-01
DAV:   4    -0.327961875248E+03    0.24810E-02   -0.12589E-02  8712   0.119E+00    0.345E-01
DAV:   5    -0.327961250689E+03    0.62456E-03   -0.22052E-03  4856   0.749E-01    0.226E-01
DAV:   6    -0.327961052454E+03    0.19823E-03   -0.15179E-03  4000   0.370E-01    0.165E-01
DAV:   7    -0.327960907699E+03    0.14476E-03   -0.67081E-04  3192   0.305E-01
   1 F= -.32796091E+03 E0= -.32796091E+03  d E =-.107775E-19  mag=     3.0000
```

These are its levels at every point that was run.

```
 spin component 1
 k-point     1 :       0.0000    0.0000    0.0000
  band No.  band energies     occupation
    108       1.0099      1.00000
    109       1.0689      1.00000
    110       4.1005      0.00000
    111       4.7044      0.00000
 k-point     2 :       0.5000    0.0000    0.0000
  band No.  band energies     occupation
    108       0.9866      1.00000
    109       1.0153      1.00000
    110       4.0997      0.00000
    111       4.7639      0.00000
 k-point     3 :       0.0000    0.5000    0.0000
  band No.  band energies     occupation
    108       0.9592      1.00000
    109       1.0941      1.00000
    110       4.1093      0.00000
    111       4.7089      0.00000
 k-point     4 :       0.5000    0.5000    0.0000
  band No.  band energies     occupation
    108       0.9834      1.00000
    109       1.0488      1.00000
    110       4.1060      0.00000
    111       4.7450      0.00000
 k-point     5 :       0.0000    0.0000    0.5000
  band No.  band energies     occupation
    108       0.9570      1.00000
    109       1.0882      1.00000
    110       4.1247      0.00000
    111       4.7103      0.00000
 k-point     6 :       0.5000    0.0000    0.5000
  band No.  band energies     occupation
    108       0.9294      1.00000
    109       1.1300      1.00000
    110       4.1136      0.00000
    111       4.7641      0.00000
 k-point     7 :       0.0000    0.5000    0.5000
  band No.  band energies     occupation
    108       0.9982      1.00000
    109       1.0517      1.00000
    110       4.0992      0.00000
    111       4.6992      0.00000
 k-point     8 :       0.5000    0.5000    0.5000
  band No.  band energies     occupation
    108       0.9033      1.00000
    109       1.0842      1.00000
    110       4.1088      0.00000
    111       4.7359      0.00000
 k-point     9 :       0.5000    0.0000    0.3333
  band No.  band energies     occupation
    108       0.9353      1.00000
    109       1.1101      1.00000
    110       4.1100      0.00000
    111       4.7640      0.00000
 k-point    10 :       0.0000    0.3333    0.3333
  band No.  band energies     occupation
    108       1.0005      1.00000
    109       1.0563      1.00000
    110       4.0997      0.00000
    111       4.7004      0.00000
 spin component 2
 k-point     1 :       0.0000    0.0000    0.0000
  band No.  band energies     occupation
    105       0.9989      1.00000
    106       1.0770      1.00000
    107       5.0024      0.00000
    108       5.0300      0.00000
 k-point     2 :       0.5000    0.0000    0.0000
  band No.  band energies     occupation
    105       0.9920      1.00000
    106       1.0371      1.00000
    107       4.9710      0.00000
    108       5.0129      0.00000
 k-point     3 :       0.0000    0.5000    0.0000
  band No.  band energies     occupation
    105       0.9582      1.00000
    106       1.0974      1.00000
    107       4.9936      0.00000
    108       5.0859      0.00000
 k-point     4 :       0.5000    0.5000    0.0000
  band No.  band energies     occupation
    105       0.9817      1.00000
    106       1.0725      1.00000
    107       5.0003      0.00000
    108       5.0232      0.00000
 k-point     5 :       0.0000    0.0000    0.5000
  band No.  band energies     occupation
    105       0.9638      1.00000
    106       1.0994      1.00000
    107       4.9923      0.00000
    108       5.0370      0.00000
 k-point     6 :       0.5000    0.0000    0.5000
  band No.  band energies     occupation
    105       0.9225      1.00000
    106       1.1446      1.00000
    107       4.9659      0.00000
    108       5.0031      0.00000
 k-point     7 :       0.0000    0.5000    0.5000
  band No.  band energies     occupation
    105       0.9801      1.00000
    106       1.0398      1.00000
    107       5.0072      0.00000
    108       5.0927      0.00000
 k-point     8 :       0.5000    0.5000    0.5000
  band No.  band energies     occupation
    105       0.9255      1.00000
    106       1.0841      1.00000
    107       4.9990      0.00000
    108       5.0351      0.00000
 k-point     9 :       0.5000    0.0000    0.3333
  band No.  band energies     occupation
    105       0.9334      1.00000
    106       1.1264      1.00000
    107       4.9672      0.00000
    108       5.0057      0.00000
 k-point    10 :       0.0000    0.3333    0.3333
  band No.  band energies     occupation
    105       0.9829      1.00000
    106       1.0509      1.00000
    107       5.0058      0.00000
    108       5.0780      0.00000
```

The valence top lies at (0.5, 0, 0.5) in spin 2 and the conduction bottom at (0, 0.5, 0.5) in spin 1, so the gap is 4.0992 − 1.1446 = 2.955 eV. Among these points the least direct gap is 2.984 eV, at (0.5, 0, 0.5). At the same settings the hybrid thus changes the gap by +1.290 eV. Those settings, with no rVV10, a lower cutoff and fewer points, take the gap from r²SCAN+rVV10+U's 1.682 to 1.665 eV, which no error bar here covers. Against the gap of the spectrum's own bands, HSE06's lies 2.9546 − 1.6823 = 1.2723 eV higher. Moving all their empty levels up by that puts their least direct gap at 1.706 + 1.272 = 2.98 eV.

These are the gaps within each spin, from the levels of those two runs.

| Spin | r²SCAN+U (eV) | HSE06 (eV) | Change |
| --- | --- | --- | --- |
| 1 | 1.675 | 2.970 | +1.295 |
| 2 | 2.549 | 3.821 | +1.272 |

For an error bar both were run again on a 2×1×1 mesh. First r²SCAN+U, then HSE06:

```
 spin component 2
 k-point     3 :       0.5000    0.0000    0.3333
  band No.  band energies     occupation
    105       1.8795      1.00000
    106       2.1034      1.00000
    107       4.6830      0.00000
    108       4.7033      0.00000
 spin component 1
 k-point     4 :       0.0000    0.3333    0.3333
  band No.  band energies     occupation
    108       1.9269      1.00000
    109       2.0628      1.00000
    110       3.8090      0.00000
    111       4.3679      0.00000
```

```
 spin component 2
 k-point     3 :       0.5000    0.0000    0.3333
  band No.  band energies     occupation
    105       0.9108      1.00000
    106       1.1030      1.00000
    107       4.9709      0.00000
    108       5.0112      0.00000
 spin component 1
 k-point     4 :       0.0000    0.3333    0.3333
  band No.  band energies     occupation
    108       1.0001      1.00000
    109       1.0548      1.00000
    110       4.1139      0.00000
    111       4.7060      0.00000
```

Here the gaps are 3.8090 − 2.1034 = 1.706 eV and 4.1139 − 1.1030 = 3.011 eV, so the hybrid's change is +1.305 eV. HSE06's gaps on the two meshes differ by |2.9546 − 3.0109| = 0.0563 eV.

Heavy atoms' orbitals make up part of the band edges, so r²SCAN+U was also run with spinors and spin–orbit coupling, self-consistently on a 2×2×2 mesh with the points where the band edges lay without a U added, and with the spins along z. Without the coupling it gave edges that are already printed above. These are the edges with it, where each level holds one electron.

```
 k-point     6 :       0.5000    0.0000    0.5000
  band No.  band energies     occupation
    212       1.9200      1.00000
    213       1.9250      1.00000
    214       2.1588      1.00000
    215       2.1698      1.00000
    216       3.8089      0.00000
    217       4.4131      0.00000
    218       4.6729      0.00000
    219       4.7024      0.00000
 k-point     7 :       0.0000    0.5000    0.5000
  band No.  band energies     occupation
    212       1.9506      1.00000
    213       1.9670      1.00000
    214       2.1094      1.00000
    215       2.1186      1.00000
    216       3.7935      0.00000
    217       4.3553      0.00000
    218       4.6912      0.00000
    219       4.8021      0.00000
```

The gap goes from 3.7978 − 2.1330 = 1.665 eV to 3.7935 − 2.1698 = 1.624 eV, a change of -0.041 eV. Added to HSE06's gap, that gives 2.91 eV. The spectrum below leaves the coupling out.

#### Which transitions are allowed

A transition's oscillator strength along an axis is f = ΔE |r|² / (ħ²/2m), with r the dipole between its two states, read from VASP's file WAVEDER. It is added up over degenerate levels, for one spin. ħ²/2m is 3.810 eV Å². Here and below, physical constants are CODATA's. V1 is the highest filled band and C1 the lowest empty one. Here a transition counts as allowed if f reaches 0.05 along some axis, as forbidden if it stays under 0.001, and as weak in between. These are the lowest at the points of the further run, among those from at most the 11 highest filled bands to at most the 7 lowest empty ones, with r²SCAN+rVV10+U's own energies.

At (-0.25, -0.333, 0.333):

| ΔE (eV) | Spin | From | To | r² along x, y, z (Å²) | f along x | f along y | f along z | Kind |
| --- | --- | --- | --- | --- | --- | --- | --- | --- |
| 1.706 | 1 | V1 (Ag d 69% and O p 26%) | C1 (Mn d 62% and O p 29%) | 0.0021, 0.0470, 0.0077 | 0.0009 | 0.0210 | 0.0035 | weak |
| 1.931 | 1 | V2 (Ag d 68% and O p 25%) | C1 (Mn d 62% and O p 29%) | 0.0013, 0.0111, 0.0013 | 0.0006 | 0.0056 | 0.0007 | weak |
| 2.253 | 1 | V3 (Ag d 51% and O p 44%) | C1 (Mn d 62% and O p 29%) | 0.0105, 0.0053, 0.0085 | 0.0062 | 0.0032 | 0.0050 | weak |
| 2.270 | 1 | V1 (Ag d 69% and O p 26%) | C2 (Mn d 63% and O p 27%) | 0.0089, 0.0095, 0.0050 | 0.0053 | 0.0057 | 0.0030 | weak |
| 2.495 | 1 | V2 (Ag d 68% and O p 25%) | C2 (Mn d 63% and O p 27%) | 0.0020, 0.0048, 0.0051 | 0.0013 | 0.0032 | 0.0033 | weak |
| 2.568 | 1 | V4 (Ag d 56% and O p 37%) | C1 (Mn d 62% and O p 29%) | 0.0045, 0.0097, 0.0009 | 0.0031 | 0.0065 | 0.0006 | weak |
| 2.580 | 2 | V1 (Ag d 69% and O p 26%) | C1 (Mn d 87%) | 0.0009, 0.0010, 0.0004 | 0.0006 | 0.0007 | 0.0003 | forbidden |
| 2.645 | 2 | V1 (Ag d 69% and O p 26%) | C2 (Mn d 86%) | 0.0023, 0.0253, 0.0010 | 0.0016 | 0.0176 | 0.0007 | weak |
| 2.655 | 1 | V5 (O p 65% and Ag d 23%) | C1 (Mn d 62% and O p 29%) | 0.0016, 0.0013, 0.0087 | 0.0011 | 0.0009 | 0.0061 | weak |
| 2.804 | 2 | V2 (Ag d 69% and O p 25%) | C1 (Mn d 87%) | 0.0062, 0.0080, 0.0055 | 0.0046 | 0.0059 | 0.0041 | weak |
| 2.810 | 1 | V6 (Ag d 58% and O p 37%) | C1 (Mn d 62% and O p 29%) | 0.0029, 0.0012, 0.0224 | 0.0021 | 0.0008 | 0.0165 | weak |
| 2.811 | 2 | V1 (Ag d 69% and O p 26%) | C3 (Mn d 84% and O p 13%) | 0.0002, 0.0007, 0.0014 | 0.0002 | 0.0005 | 0.0010 | weak |

At (0.5, 0, 0.333):

| ΔE (eV) | Spin | From | To | r² along x, y, z (Å²) | f along x | f along y | f along z | Kind |
| --- | --- | --- | --- | --- | --- | --- | --- | --- |
| 1.706 | 1 | V1 (Ag d 68% and O p 27%) | C1 (Mn d 62% and O p 29%) | 0.0022, 0.0232, 0.0085 | 0.0010 | 0.0104 | 0.0038 | weak |
| 1.922 | 1 | V2 (Ag d 69% and O p 25%) | C1 (Mn d 62% and O p 29%) | 0.0157, 0.0637, 0.0250 | 0.0079 | 0.0321 | 0.0126 | weak |
| 2.224 | 1 | V3 (Ag d 52% and O p 42%) | C1 (Mn d 62% and O p 29%) | 0.0075, 0.0092, 0.0012 | 0.0044 | 0.0054 | 0.0007 | weak |
| 2.315 | 1 | V1 (Ag d 68% and O p 27%) | C2 (Mn d 62% and O p 27%) | 0.0024, 0.0050, 0.0033 | 0.0014 | 0.0030 | 0.0020 | weak |
| 2.531 | 1 | V2 (Ag d 69% and O p 25%) | C2 (Mn d 62% and O p 27%) | 0.0013, 0.0119, 0.0100 | 0.0008 | 0.0079 | 0.0067 | weak |
| 2.560 | 2 | V1 (Ag d 68% and O p 27%) | C1 (Mn d 87%) | 0.0028, 0.0139, 0.0006 | 0.0019 | 0.0093 | 0.0004 | weak |
| 2.584 | 2 | V1 (Ag d 68% and O p 27%) | C2 (Mn d 86%) | 0.0011, 0.0137, 0.0000 | 0.0007 | 0.0093 | 0.0000 | weak |
| 2.603 | 1 | V4 (Ag d 52% and O p 40%) | C1 (Mn d 62% and O p 29%) | 0.0001, 0.0003, 0.0009 | 0.0001 | 0.0002 | 0.0006 | forbidden |
| 2.647 | 1 | V5 (O p 61% and Ag d 28%) | C1 (Mn d 62% and O p 29%) | 0.0011, 0.0002, 0.0203 | 0.0008 | 0.0001 | 0.0141 | weak |
| 2.791 | 2 | V2 (Ag d 69% and O p 25%) | C1 (Mn d 87%) | 0.0007, 0.0044, 0.0016 | 0.0005 | 0.0032 | 0.0012 | weak |
| 2.793 | 2 | V1 (Ag d 68% and O p 27%) | C3 (Mn d 84% and O p 13%) | 0.0006, 0.0012, 0.0014 | 0.0004 | 0.0008 | 0.0010 | weak |
| 2.808 | 1 | V6 (Ag d 54% and O p 41%) | C1 (Mn d 62% and O p 29%) | 0.0000, 0.0041, 0.0176 | 0.0000 | 0.0030 | 0.0130 | weak |

At (0, 0.333, 0.333):

| ΔE (eV) | Spin | From | To | r² along x, y, z (Å²) | f along x | f along y | f along z | Kind |
| --- | --- | --- | --- | --- | --- | --- | --- | --- |
| 1.721 | 1 | V1 (Ag d 72% and O p 23%) | C1 (Mn d 63% and O p 29%) | 0.0001, 0.0493, 0.0022 | 0.0001 | 0.0223 | 0.0010 | weak |
| 1.867 | 1 | V2 (Ag d 67% and O p 27%) | C1 (Mn d 63% and O p 29%) | 0.0393, 0.0458, 0.0495 | 0.0193 | 0.0224 | 0.0243 | weak |
| 2.226 | 1 | V3 (Ag d 49% and O p 45%) | C1 (Mn d 63% and O p 29%) | 0.0123, 0.0029, 0.0010 | 0.0072 | 0.0017 | 0.0006 | weak |
| 2.283 | 1 | V1 (Ag d 72% and O p 23%) | C2 (Mn d 63% and O p 26%) | 0.0076, 0.0108, 0.0066 | 0.0045 | 0.0065 | 0.0040 | weak |
| 2.429 | 1 | V2 (Ag d 67% and O p 27%) | C2 (Mn d 63% and O p 26%) | 0.0063, 0.0061, 0.0107 | 0.0040 | 0.0039 | 0.0068 | weak |
| 2.519 | 1 | V4 (Ag d 53% and O p 39%) | C1 (Mn d 63% and O p 29%) | 0.0066, 0.0138, 0.0033 | 0.0044 | 0.0092 | 0.0022 | weak |
| 2.621 | 2 | V1 (Ag d 72% and O p 23%) | C1 (Mn d 87%) | 0.0007, 0.0011, 0.0021 | 0.0005 | 0.0008 | 0.0015 | weak |
| 2.673 | 1 | V5 (O p 63% and Ag d 24%) | C1 (Mn d 63% and O p 29%) | 0.0040, 0.0096, 0.0057 | 0.0028 | 0.0067 | 0.0040 | weak |
| 2.717 | 2 | V1 (Ag d 72% and O p 23%) | C2 (Mn d 85% and O p 11%) | 0.0022, 0.0333, 0.0009 | 0.0015 | 0.0237 | 0.0006 | weak |
| 2.775 | 1 | V6 (Ag d 63% and O p 30%) | C1 (Mn d 63% and O p 29%) | 0.0078, 0.0031, 0.0041 | 0.0057 | 0.0023 | 0.0030 | weak |
| 2.778 | 2 | V2 (Ag d 69% and O p 25%) | C1 (Mn d 87%) | 0.0004, 0.0004, 0.0014 | 0.0003 | 0.0003 | 0.0010 | weak |
| 2.788 | 1 | V3 (Ag d 49% and O p 45%) | C2 (Mn d 63% and O p 26%) | 0.0003, 0.0005, 0.0002 | 0.0002 | 0.0003 | 0.0001 | forbidden |

At Γ:

| ΔE (eV) | Spin | From | To | r² along x, y, z (Å²) | f along x | f along y | f along z | Kind |
| --- | --- | --- | --- | --- | --- | --- | --- | --- |
| 1.717 | 1 | V1 (Ag d 71% and O p 24%) | C1 (Mn d 63% and O p 29%) | 0.0003, 0.0411, 0.0074 | 0.0001 | 0.0185 | 0.0033 | weak |
| 1.862 | 1 | V2 (Ag d 66% and O p 28%) | C1 (Mn d 63% and O p 29%) | 0.0304, 0.0576, 0.0470 | 0.0149 | 0.0281 | 0.0230 | weak |
| 2.179 | 1 | V3 (O p 47% and Ag d 45%) | C1 (Mn d 63% and O p 29%) | 0.0124, 0.0041, 0.0038 | 0.0071 | 0.0023 | 0.0022 | weak |
| 2.279 | 1 | V1 (Ag d 71% and O p 24%) | C2 (Mn d 63% and O p 26%) | 0.0011, 0.0209, 0.0002 | 0.0007 | 0.0125 | 0.0001 | weak |
| 2.424 | 1 | V2 (Ag d 66% and O p 28%) | C2 (Mn d 63% and O p 26%) | 0.0134, 0.0104, 0.0071 | 0.0085 | 0.0066 | 0.0045 | weak |
| 2.556 | 1 | V4 (Ag d 59% and O p 34%) | C1 (Mn d 63% and O p 29%) | 0.0051, 0.0036, 0.0004 | 0.0034 | 0.0024 | 0.0002 | weak |
| 2.601 | 2 | V1 (Ag d 71% and O p 25%) | C1 (Mn d 87%) | 0.0003, 0.0014, 0.0008 | 0.0002 | 0.0010 | 0.0006 | forbidden |
| 2.649 | 2 | V1 (Ag d 71% and O p 25%) | C2 (Mn d 84% and O p 10%) | 0.0032, 0.0444, 0.0000 | 0.0022 | 0.0309 | 0.0000 | weak |
| 2.691 | 1 | V5 (O p 69% and Ag d 17%) | C1 (Mn d 63% and O p 29%) | 0.0051, 0.0095, 0.0141 | 0.0036 | 0.0067 | 0.0100 | weak |
| 2.741 | 1 | V3 (O p 47% and Ag d 45%) | C2 (Mn d 63% and O p 26%) | 0.0001, 0.0002, 0.0016 | 0.0001 | 0.0001 | 0.0011 | weak |
| 2.763 | 2 | V2 (Ag d 68% and O p 26%) | C1 (Mn d 87%) | 0.0009, 0.0010, 0.0002 | 0.0006 | 0.0007 | 0.0002 | forbidden |
| 2.785 | 1 | V6 (Ag d 70% and O p 26%) | C1 (Mn d 63% and O p 29%) | 0.0030, 0.0000, 0.0102 | 0.0022 | 0.0000 | 0.0075 | weak |

The lowest transition, at (-0.25, -0.333, 0.333), goes from Ag d 69% and O p 26% to Mn d 62% and O p 29%. It is weak, with f = 0.021 along y. None of the transitions listed is allowed.

#### The spectrum

These are rows of VASP's imaginary part, every 0.1 eV and then every 0.5, on the 4×3×3 mesh, from just under the gap, before any shift.

```
  frequency dependent IMAGINARY DIELECTRIC FUNCTION (independent particle, no local field effects) density-density
     E(ev)      X         Y         Z        XY        YZ        ZX
    1.500000    0.000000    0.000000    0.000000    0.000000    0.000000    0.000000
    1.600000    0.000000    0.000000    0.000000    0.000000    0.000000    0.000000
    1.700000    0.000000    0.000000    0.000000    0.000000    0.000000    0.000000
    1.800000    0.000000    0.000000    0.000000    0.000000    0.000000    0.000000
    1.900000    0.506893    0.879455    0.785572   -0.548584   -0.723625    0.507533
    2.000000    0.000000    0.000000    0.000000    0.000000    0.000000    0.000000
    2.100000    0.000000    0.000000    0.000000    0.000000    0.000000    0.000000
    2.200000    0.093896    0.060934    0.041412    0.005251    0.035174   -0.016457
    2.300000    0.199270    0.490565    0.083572    0.038421   -0.138919    0.028275
    2.400000    0.000000    0.000000    0.000000    0.000000    0.000000    0.000000
    2.500000    0.055280    0.130839    0.110156   -0.039973   -0.104288    0.022882
    2.600000    0.047287    0.226198    0.067079   -0.066679   -0.060500    0.025018
    2.700000    0.014429    0.215131    0.005999    0.039384   -0.015256   -0.001574
    2.800000    0.216010    0.215458    0.726399   -0.084286   -0.059691    0.028770
    2.900000    0.211744    0.266714    0.469611   -0.125251   -0.216794    0.162236
    3.000000    0.096653    0.522892    0.533129   -0.078304   -0.374476    0.072047
    3.100000    0.285759    0.307457    0.148616   -0.151743   -0.037778   -0.004890
    3.200000    0.879817    0.944840    0.319626    0.627006    0.106231    0.143664
    3.300000    0.261270    0.708657    0.682657   -0.067203   -0.277806   -0.028105
    3.400000    0.898184    0.279342    0.178941    0.360748    0.172925    0.157868
    3.500000    1.090744    2.025758    0.827901    0.106142    0.160004    0.389323
    3.600000    0.719751    0.489948    0.645348    0.023569   -0.199605    0.255160
    3.700000    2.329631    1.407390    2.458835    1.018153   -0.593532   -0.587376
    3.800000    2.796650    1.322343    0.208791    1.505198    0.162654    0.386159
    3.900000    0.859366    0.515274    1.468774    0.262162    0.083084   -0.349498
    4.000000    0.519658    0.513801    1.227430    0.065504   -0.162644   -0.104705
    4.100000    0.973113    0.746477    1.253841    0.484140    0.562045    0.753435
    4.200000    0.983544    0.682792    0.957708    0.261666    0.347199    0.476005
    4.300000    0.650206    0.506041    1.129615   -0.230946    0.329014   -0.280834
    4.400000    1.660431    1.489086    1.197084   -0.624537    0.261598   -0.015934
    4.500000    1.190454    1.309861    1.272099    0.287604   -0.023527    0.305590
    4.600000    0.670998    1.086286    1.377679    0.003258    0.286642   -0.034386
    4.700000    0.915441    0.888131    0.789407    0.157223    0.052346    0.012510
    4.800000    0.716722    0.610192    1.097398   -0.040799   -0.159220   -0.049422
    4.900000    0.474875    0.369833    0.642092    0.101430   -0.046637    0.069962
    5.000000    0.364787    0.445154    0.589540    0.112016   -0.128165    0.066654
    5.100000    1.296768    1.098659    1.389914    0.101512   -0.274234    0.159543
    5.200000    0.642090    0.728479    0.855873   -0.177864   -0.030827   -0.100162
    5.300000    0.678156    0.698382    1.357171   -0.158558   -0.097868    0.046004
    5.400000    0.648118    0.594570    1.078801   -0.122752   -0.003691   -0.162177
    5.500000    0.558969    0.650607    1.116848   -0.127754   -0.035136   -0.201974
    5.600000    0.779591    0.670337    1.830744   -0.167699   -0.177891   -0.105406
    5.700000    0.889586    0.542183    1.027799   -0.168519   -0.241245    0.211746
    5.800000    0.706316    0.608070    1.210703   -0.218400   -0.204216   -0.136038
    5.900000    0.791948    0.477021    0.998659   -0.013971   -0.137866    0.223007
    6.000000    0.566185    0.606900    0.977761   -0.026753   -0.285570    0.132556
    6.100000    0.476830    0.664281    0.902607   -0.075784   -0.289692   -0.047710
    6.200000    0.828645    0.875675    1.026631   -0.067643   -0.167263   -0.093314
    6.300000    0.691567    0.637595    0.694502   -0.015749   -0.155274   -0.081957
    6.400000    1.202009    0.994798    0.780743   -0.121689   -0.082980   -0.102037
    6.500000    1.313217    0.890630    1.038808   -0.095621   -0.014757    0.080830
    6.600000    1.056791    1.026489    1.232708   -0.063769   -0.017975    0.026238
    6.700000    1.203940    1.168008    0.910268   -0.061022   -0.058882    0.047213
    6.800000    1.129286    1.243034    1.104202    0.134288   -0.152764    0.102379
    6.900000    0.870524    1.024857    0.946648    0.133277   -0.101588    0.026313
    7.000000    1.255249    0.931435    1.169409    0.200075   -0.015417   -0.100803
    7.100000    1.144762    0.996952    0.979730    0.316071   -0.133924    0.110833
    7.200000    0.983981    1.152023    1.267761    0.150467   -0.311299    0.121133
    7.300000    1.613588    1.049713    1.180666    0.154112   -0.236213    0.141664
    7.400000    1.769321    1.115991    1.167852    0.323319   -0.098616    0.175214
    7.500000    2.036862    1.354291    1.803444    0.299321    0.212370    0.262272
    7.600000    1.651487    0.960712    1.569695    0.131850    0.015169    0.320355
    7.700000    2.351315    1.369405    2.698011    0.351196   -0.243488    0.770865
    7.800000    2.259876    1.483727    2.468156    0.211137   -0.404890    0.143246
    7.900000    2.298760    1.280131    1.901830    0.411250   -0.328547    0.274442
    8.000000    2.004408    1.417456    1.828633    0.429678   -0.142742    0.371095
    8.100000    2.265323    1.529164    1.951712    0.505800   -0.127018    0.282307
    8.200000    2.491311    1.432880    2.028731    0.513822    0.029379    0.708940
    8.300000    2.739927    1.535031    1.959161    0.452277    0.034577    0.404233
    8.400000    2.731466    1.726034    2.540960    0.500453   -0.130305    0.339052
    8.500000    2.373568    1.573509    2.348659    0.467610   -0.108489    0.362686
    8.600000    2.552949    1.585751    2.727402    0.389392   -0.137750    0.472654
    8.700000    2.672003    1.622123    2.844831    0.453984   -0.244058    0.445930
    8.800000    2.673886    1.857805    2.947028    0.633907   -0.458333    0.194036
    8.900000    2.861234    1.992174    2.910612    0.839078   -0.333667    0.307774
    9.000000    2.989284    1.877299    3.388560    0.497037   -0.269343    0.407164
    9.100000    3.423442    2.119678    3.429866    0.708284   -0.607225    0.346792
    9.200000    4.100760    2.329064    3.310576    1.038412   -0.190285    0.482574
    9.300000    3.325925    1.896111    2.818775    0.763480   -0.289651    0.217205
    9.400000    3.238682    2.134466    2.781069    0.756588   -0.314837    0.198838
    9.500000    3.239050    2.192999    2.664004    0.800763   -0.208330    0.318908
    9.600000    2.602666    1.860988    2.389867    0.438192   -0.157213    0.171696
    9.700000    2.328149    1.857926    2.163118    0.337043   -0.109859    0.181589
    9.800000    2.414658    2.047668    2.372769    0.316470   -0.093604    0.045069
    9.900000    2.150992    1.779417    2.220027    0.242630   -0.015447   -0.016964
   10.000000    2.178315    1.594820    2.108609    0.208559    0.065307   -0.065040
   10.100000    2.408566    1.832722    2.392447    0.265250    0.036485    0.060955
   10.200000    2.120032    1.719822    2.053198    0.145827    0.077602   -0.087933
   10.300000    2.275395    2.067189    2.127830   -0.129336    0.090364   -0.036019
   10.400000    2.190189    1.815696    1.777016    0.033597    0.116605    0.026877
   10.500000    2.277123    1.832428    1.723466   -0.043717    0.087280   -0.023453
   10.600000    1.930556    1.874682    1.852712   -0.124225    0.124943   -0.051881
   10.700000    1.881047    1.829896    1.766891   -0.141932    0.178439   -0.117909
   10.800000    1.929793    1.816590    1.953066   -0.197487    0.133213   -0.217090
   10.900000    1.870245    1.803951    1.924699   -0.273175    0.200715   -0.161636
   11.000000    1.668663    1.780991    1.883735   -0.135799    0.169951   -0.149313
   11.100000    1.675939    1.649434    1.784081   -0.165833    0.195906   -0.135993
   11.200000    1.541894    1.772354    1.678740   -0.204698    0.147862   -0.137435
   11.300000    1.436940    1.788536    1.664833   -0.070500    0.075924   -0.094128
   11.400000    1.605304    1.836179    1.718577   -0.118170    0.122255   -0.088696
   11.500000    1.549341    1.786468    1.657992   -0.134777    0.038051   -0.080908
   11.600000    1.534271    1.784576    1.613769   -0.230272    0.007312   -0.106682
   11.700000    1.441593    1.756136    1.603278   -0.239781    0.023073   -0.034850
   12.000000    1.451481    1.601210    1.388043   -0.232707    0.077545   -0.006437
   12.500000    1.420181    1.660026    1.269959   -0.272211    0.045019   -0.018295
   13.000000    1.483063    1.582497    1.340318   -0.174552    0.098453   -0.097993
   13.500000    1.490280    1.722921    1.536786   -0.140517    0.119398   -0.067727
   14.000000    1.573732    1.801496    1.579152   -0.112612    0.053636   -0.080118
   14.500000    1.781340    1.846734    1.649743   -0.173009    0.071972   -0.062668
   15.000000    1.735178    1.708955    1.521119    0.024471    0.050505   -0.007307
   15.500000    1.802330    1.753916    1.732938    0.088796   -0.019973   -0.006517
   16.000000    1.845555    1.727337    1.925538    0.161297   -0.117592   -0.010998
   16.500000    1.907701    1.797031    1.802771    0.025931    0.002162   -0.052939
   17.000000    2.006303    1.766399    2.082713    0.139429   -0.025602    0.137175
   17.500000    1.966641    1.581575    2.061750    0.157620   -0.155927    0.109920
   18.000000    2.099216    1.551487    2.368665    0.247994   -0.230444    0.095489
   18.500000    2.193997    1.500491    2.376111    0.341170   -0.221920    0.132604
   19.000000    2.030072    1.500713    2.409992    0.379952   -0.165444    0.082514
   19.500000    1.972020    1.501392    2.274424    0.309839   -0.138037   -0.019870
   20.000000    1.961063    1.519426    2.072247    0.332783   -0.155791    0.059885
   20.500000    1.808689    1.460752    1.921087    0.346472   -0.102466    0.045482
   21.000000    1.694241    1.325803    1.613733    0.339064   -0.063723    0.041653
   21.500000    1.546943    1.217816    1.521216    0.278048   -0.139149   -0.002756
   22.000000    1.456648    1.093399    1.355425    0.216598   -0.049285    0.048553
   22.500000    1.258165    1.068547    1.253677    0.112208   -0.035796   -0.042825
   23.000000    1.307022    1.169939    1.437352    0.155994   -0.078093    0.027379
   23.500000    1.194483    1.005530    1.080067    0.089965   -0.054937    0.048374
```

Every transition under 30 eV was moved up by the 1.272 eV that brings the gap to HSE06's, with its dipole kept, and ε₁ was found again. That takes the mean static permittivity from 3.06 to 2.80, with principal values from 2.56 to 2.96.

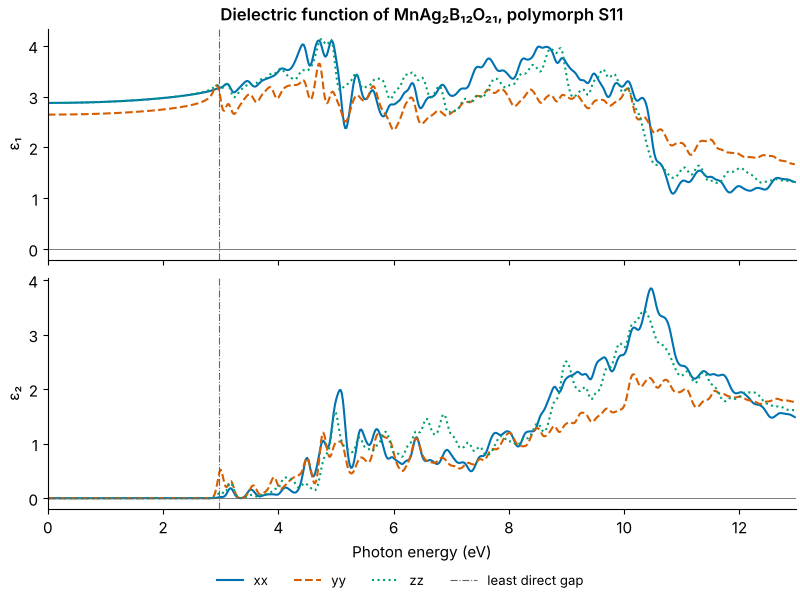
The real (top) and imaginary (bottom) diagonal parts of the dielectric tensor from independent transitions in r²SCAN+rVV10+U, moved up by 1.27 eV to HSE06's gap, smoothed by 0.05 eV.

The table gives the tensor that results, in the axes above, each value as a mean over 0.02 eV. The complex index is n + ik = √ε, the absorption coefficient is α = 4πk/λ, and the reflectance face on is |(√ε − 1)/(√ε + 1)|². In the table n, k and α are those of the mean of the tensor's diagonal, and R is the mean over its three principal polarisations.

| Energy (eV) | ε₁ xx | ε₁ yy | ε₁ zz | ε₁ xy | ε₁ xz | ε₁ yz | ε₂ xx | ε₂ yy | ε₂ zz | ε₂ xy | ε₂ xz | ε₂ yz | n | k | α (1/µm) | R (%) |
| --- | --- | --- | --- | --- | --- | --- | --- | --- | --- | --- | --- | --- | --- | --- | --- | --- |
| 0.0 | 2.88 | 2.65 | 2.87 | 0.13 | 0.08 | -0.07 | 0.00 | 0.00 | 0.00 | 0.00 | 0.00 | 0.00 | 1.673 | 0.000 | 0.00 | 6.3 |
| 0.5 | 2.88 | 2.65 | 2.88 | 0.13 | 0.08 | -0.07 | 0.00 | 0.00 | 0.00 | 0.00 | 0.00 | 0.00 | 1.674 | 0.000 | 0.00 | 6.4 |
| 1.0 | 2.90 | 2.67 | 2.90 | 0.13 | 0.08 | -0.07 | 0.00 | 0.00 | 0.00 | 0.00 | 0.00 | 0.00 | 1.679 | 0.000 | 0.00 | 6.4 |
| 1.5 | 2.93 | 2.70 | 2.93 | 0.13 | 0.08 | -0.07 | 0.00 | 0.00 | 0.00 | 0.00 | 0.00 | 0.00 | 1.688 | 0.000 | 0.00 | 6.5 |
| 2.0 | 2.97 | 2.75 | 2.97 | 0.13 | 0.09 | -0.08 | 0.00 | 0.00 | 0.00 | 0.00 | 0.00 | 0.00 | 1.702 | 0.000 | 0.00 | 6.7 |
| 2.1 | 2.98 | 2.76 | 2.98 | 0.13 | 0.09 | -0.08 | 0.00 | 0.00 | 0.00 | 0.00 | 0.00 | 0.00 | 1.705 | 0.000 | 0.00 | 6.8 |
| 2.2 | 2.99 | 2.77 | 3.00 | 0.13 | 0.09 | -0.08 | 0.00 | 0.00 | 0.00 | 0.00 | 0.00 | 0.00 | 1.709 | 0.000 | 0.00 | 6.8 |
| 2.3 | 3.01 | 2.79 | 3.01 | 0.13 | 0.09 | -0.08 | 0.00 | 0.00 | 0.00 | 0.00 | 0.00 | 0.00 | 1.714 | 0.000 | 0.00 | 6.9 |
| 2.4 | 3.02 | 2.81 | 3.03 | 0.13 | 0.10 | -0.09 | 0.00 | 0.00 | 0.00 | 0.00 | 0.00 | 0.00 | 1.719 | 0.000 | 0.00 | 7.0 |
| 2.5 | 3.04 | 2.83 | 3.05 | 0.13 | 0.10 | -0.09 | 0.00 | 0.00 | 0.00 | 0.00 | 0.00 | 0.00 | 1.724 | 0.000 | 0.00 | 7.1 |
| 2.6 | 3.06 | 2.86 | 3.07 | 0.13 | 0.10 | -0.10 | 0.00 | 0.00 | 0.00 | 0.00 | 0.00 | 0.00 | 1.731 | 0.000 | 0.00 | 7.2 |
| 2.7 | 3.08 | 2.90 | 3.09 | 0.13 | 0.11 | -0.11 | 0.00 | 0.00 | 0.00 | 0.00 | 0.00 | 0.00 | 1.739 | 0.000 | 0.00 | 7.3 |
| 2.8 | 3.10 | 2.97 | 3.13 | 0.12 | 0.12 | -0.12 | 0.00 | 0.00 | 0.00 | 0.00 | 0.00 | 0.00 | 1.751 | 0.000 | 0.00 | 7.4 |
| 2.9 | 3.14 | 3.12 | 3.18 | 0.11 | 0.13 | -0.16 | 0.00 | 0.00 | 0.00 | 0.00 | 0.00 | 0.00 | 1.775 | 0.000 | 0.00 | 7.8 |
| 3.0 | 3.16 | 2.78 | 3.16 | 0.12 | 0.13 | -0.16 | 0.07 | 1.78 | 0.39 | -0.16 | 0.09 | -0.37 | 1.754 | 0.212 | 6.45 | 8.8 |
| 3.1 | 3.27 | 2.88 | 3.27 | 0.05 | 0.21 | -0.20 | 0.00 | 0.00 | 0.00 | 0.00 | 0.00 | 0.00 | 1.772 | 0.000 | 0.00 | 7.7 |
| 3.2 | 2.90 | 2.34 | 2.71 | 0.48 | -0.19 | 0.34 | 0.17 | 0.37 | 0.26 | -0.19 | 0.17 | -0.28 | 1.630 | 0.082 | 2.67 | 6.1 |
| 3.3 | 3.16 | 2.79 | 3.09 | 0.25 | 0.03 | 0.02 | 0.00 | 0.00 | 0.00 | 0.00 | 0.00 | 0.00 | 1.735 | 0.000 | 0.00 | 7.2 |
| 3.4 | 3.25 | 2.93 | 3.18 | 0.22 | 0.06 | -0.02 | 0.00 | 0.00 | 0.00 | 0.00 | 0.00 | 0.00 | 1.766 | 0.000 | 0.00 | 7.7 |
| 3.5 | 3.33 | 3.07 | 3.24 | 0.22 | 0.08 | -0.09 | 0.28 | 0.18 | 0.10 | 0.01 | -0.05 | 0.06 | 1.793 | 0.052 | 1.86 | 8.1 |
| 3.6 | 3.13 | 2.69 | 3.21 | 0.17 | 0.09 | 0.00 | 0.08 | 0.28 | 0.04 | 0.05 | 0.00 | -0.08 | 1.735 | 0.038 | 1.38 | 7.2 |
| 3.7 | 3.33 | 3.06 | 3.39 | 0.15 | 0.12 | -0.12 | 0.02 | 0.02 | 0.02 | -0.01 | 0.01 | -0.02 | 1.806 | 0.006 | 0.21 | 8.2 |
| 3.8 | 3.37 | 3.13 | 3.33 | 0.17 | 0.09 | -0.01 | 0.03 | 0.06 | 0.04 | -0.03 | 0.01 | -0.04 | 1.810 | 0.012 | 0.46 | 8.3 |
| 3.9 | 3.42 | 3.32 | 3.57 | 0.27 | 0.04 | 0.00 | 0.04 | 0.38 | 0.10 | -0.02 | -0.02 | -0.02 | 1.855 | 0.047 | 1.86 | 9.0 |
| 4.0 | 3.48 | 2.88 | 3.48 | 0.23 | 0.21 | -0.12 | 0.00 | 0.01 | 0.00 | 0.00 | 0.00 | 0.00 | 1.811 | 0.001 | 0.05 | 8.3 |
| 4.1 | 3.52 | 3.14 | 3.21 | 0.31 | 0.19 | -0.11 | 0.25 | 0.24 | 0.36 | 0.05 | 0.05 | 0.00 | 1.816 | 0.078 | 3.22 | 8.4 |
| 4.2 | 3.50 | 3.22 | 3.29 | 0.32 | 0.09 | -0.06 | 0.12 | 0.35 | 0.28 | -0.13 | 0.09 | -0.19 | 1.829 | 0.069 | 2.94 | 8.7 |
| 4.3 | 3.68 | 3.19 | 3.15 | 0.43 | 0.07 | 0.23 | 0.04 | 0.27 | 0.23 | -0.03 | 0.02 | -0.12 | 1.829 | 0.049 | 2.15 | 8.6 |
| 4.4 | 3.94 | 3.21 | 3.50 | 0.64 | 0.16 | 0.04 | 0.19 | 0.40 | 0.20 | -0.12 | 0.03 | -0.08 | 1.885 | 0.070 | 3.11 | 9.4 |
| 4.5 | 3.82 | 3.12 | 3.42 | 0.56 | 0.12 | -0.05 | 1.12 | 0.99 | 0.09 | 0.95 | 0.03 | 0.04 | 1.869 | 0.196 | 8.95 | 9.9 |
| 4.6 | 3.82 | 2.85 | 3.51 | 0.30 | 0.22 | 0.09 | 0.08 | 0.12 | 0.08 | -0.03 | 0.02 | -0.05 | 1.843 | 0.026 | 1.22 | 8.7 |
| 4.7 | 4.18 | 3.84 | 4.10 | 0.27 | 0.35 | -0.06 | 0.33 | 0.20 | 0.11 | 0.19 | 0.10 | 0.09 | 2.011 | 0.052 | 2.50 | 11.3 |
| 4.8 | 3.53 | 2.49 | 3.99 | 0.59 | -0.03 | -0.25 | 1.14 | 0.97 | 0.69 | 0.49 | 0.41 | 0.16 | 1.844 | 0.254 | 12.34 | 9.6 |
| 4.9 | 4.24 | 3.14 | 4.23 | 0.87 | -0.24 | -0.12 | 0.82 | 0.37 | 0.19 | 0.38 | 0.23 | 0.07 | 1.971 | 0.116 | 5.75 | 10.7 |
| 5.0 | 3.42 | 2.81 | 3.43 | 0.16 | 0.13 | -0.03 | 1.71 | 0.83 | 1.19 | 0.64 | -0.19 | -0.32 | 1.826 | 0.341 | 17.29 | 10.1 |
| 5.1 | 2.74 | 2.75 | 3.44 | -0.25 | -0.07 | 0.14 | 2.50 | 1.21 | 1.39 | 1.33 | -0.17 | -0.12 | 1.789 | 0.474 | 24.53 | 11.8 |
| 5.2 | 2.33 | 2.51 | 3.03 | -0.52 | 0.37 | 0.17 | 0.63 | 0.42 | 1.02 | 0.23 | -0.13 | 0.10 | 1.633 | 0.212 | 11.18 | 6.6 |
| 5.3 | 3.29 | 2.90 | 3.19 | 0.00 | 0.70 | 0.51 | 0.47 | 0.38 | 0.64 | 0.15 | 0.10 | 0.03 | 1.773 | 0.140 | 7.52 | 7.9 |
| 5.4 | 3.50 | 2.97 | 3.19 | -0.21 | 0.14 | 0.02 | 1.47 | 0.78 | 1.41 | 0.62 | 1.03 | 0.75 | 1.826 | 0.333 | 18.24 | 10.6 |
| 5.5 | 3.02 | 2.91 | 3.17 | -0.52 | -0.50 | -0.21 | 0.98 | 0.70 | 0.74 | 0.25 | 0.27 | 0.26 | 1.757 | 0.230 | 12.82 | 8.6 |
| 5.6 | 3.18 | 3.11 | 3.02 | -0.37 | -0.20 | -0.24 | 0.88 | 0.64 | 0.79 | -0.31 | -0.23 | 0.11 | 1.775 | 0.216 | 12.27 | 8.4 |
| 5.7 | 2.73 | 2.89 | 3.05 | 0.32 | 0.07 | -0.25 | 1.41 | 1.32 | 1.07 | 0.07 | 0.04 | 0.33 | 1.738 | 0.364 | 21.03 | 9.1 |
| 5.8 | 2.58 | 2.74 | 3.38 | -0.54 | -0.24 | -0.30 | 0.97 | 1.05 | 0.87 | 0.18 | 0.07 | 0.14 | 1.726 | 0.279 | 16.41 | 8.4 |
| 5.9 | 2.82 | 2.68 | 2.94 | -0.15 | -0.12 | -0.37 | 0.50 | 1.02 | 1.25 | -0.26 | -0.26 | 0.24 | 1.698 | 0.272 | 16.24 | 7.8 |
| 6.0 | 2.67 | 2.19 | 2.97 | -0.01 | -0.02 | -0.44 | 0.82 | 0.93 | 0.78 | 0.00 | 0.00 | -0.12 | 1.636 | 0.257 | 15.63 | 6.7 |
| 6.1 | 2.86 | 2.47 | 2.97 | 0.04 | 0.05 | -0.34 | 0.84 | 0.67 | 0.76 | 0.15 | -0.02 | -0.22 | 1.678 | 0.226 | 13.95 | 7.1 |
| 6.2 | 3.31 | 3.00 | 3.72 | -0.14 | 0.05 | -0.35 | 0.82 | 0.55 | 0.70 | -0.11 | 0.03 | -0.09 | 1.838 | 0.188 | 11.79 | 9.1 |
| 6.3 | 3.42 | 3.19 | 3.58 | -0.14 | 0.12 | -0.28 | 0.56 | 0.67 | 0.73 | -0.08 | 0.10 | -0.14 | 1.852 | 0.177 | 11.31 | 9.3 |
| 6.4 | 3.05 | 2.70 | 3.39 | 0.00 | -0.13 | -0.04 | 1.45 | 1.43 | 1.30 | 0.12 | 0.07 | -0.22 | 1.788 | 0.391 | 25.34 | 9.8 |
| 6.5 | 2.80 | 2.49 | 3.70 | -0.11 | -0.12 | -0.20 | 0.77 | 0.89 | 1.22 | -0.23 | 0.03 | -0.12 | 1.752 | 0.273 | 18.01 | 8.3 |
| 6.6 | 3.05 | 2.61 | 2.91 | -0.02 | -0.05 | -0.03 | 0.72 | 0.72 | 1.76 | -0.28 | -0.09 | -0.23 | 1.719 | 0.310 | 20.74 | 8.4 |
| 6.7 | 3.00 | 2.65 | 3.00 | 0.08 | 0.00 | -0.11 | 0.69 | 0.67 | 1.31 | -0.20 | -0.20 | -0.03 | 1.718 | 0.259 | 17.61 | 7.9 |
| 6.8 | 3.24 | 2.79 | 3.40 | 0.07 | 0.14 | -0.19 | 0.60 | 0.80 | 1.30 | -0.23 | -0.18 | 0.00 | 1.790 | 0.252 | 17.36 | 8.8 |
| 6.9 | 3.21 | 2.62 | 2.61 | 0.16 | 0.22 | -0.22 | 1.00 | 0.78 | 1.74 | -0.13 | -0.12 | -0.13 | 1.713 | 0.342 | 23.94 | 8.6 |
| 7.0 | 2.95 | 2.70 | 2.82 | 0.23 | 0.02 | -0.17 | 0.72 | 0.54 | 1.08 | -0.16 | 0.05 | -0.23 | 1.696 | 0.229 | 16.28 | 7.4 |
| 7.1 | 3.00 | 2.71 | 2.57 | 0.37 | 0.35 | -0.15 | 0.59 | 0.57 | 1.00 | -0.14 | 0.01 | -0.23 | 1.675 | 0.215 | 15.46 | 7.1 |
| 7.2 | 3.15 | 2.96 | 2.90 | 0.26 | 0.10 | -0.22 | 0.60 | 0.54 | 0.93 | -0.03 | 0.15 | -0.25 | 1.745 | 0.198 | 14.43 | 7.9 |
| 7.3 | 3.11 | 2.85 | 2.83 | 0.27 | -0.03 | -0.05 | 0.54 | 0.76 | 1.47 | -0.03 | 0.12 | -0.52 | 1.733 | 0.266 | 19.69 | 8.4 |
| 7.4 | 3.54 | 2.89 | 2.91 | 0.33 | 0.08 | 0.17 | 0.54 | 0.55 | 0.77 | 0.03 | -0.01 | -0.14 | 1.772 | 0.174 | 13.08 | 8.1 |
| 7.5 | 3.52 | 2.91 | 2.99 | 0.31 | 0.11 | 0.06 | 0.90 | 0.85 | 1.17 | 0.01 | -0.11 | -0.11 | 1.792 | 0.271 | 20.58 | 9.0 |
| 7.6 | 3.75 | 3.16 | 3.16 | 0.23 | 0.19 | 0.11 | 0.73 | 0.66 | 0.74 | -0.05 | -0.06 | -0.11 | 1.841 | 0.192 | 14.78 | 9.2 |
| 7.7 | 3.65 | 3.03 | 3.29 | 0.29 | 0.22 | 0.06 | 1.20 | 1.02 | 0.87 | -0.17 | -0.07 | -0.14 | 1.844 | 0.280 | 21.84 | 9.7 |
| 7.8 | 3.43 | 3.09 | 3.36 | 0.48 | 0.17 | 0.07 | 1.23 | 0.84 | 1.14 | 0.02 | 0.00 | 0.03 | 1.838 | 0.291 | 22.97 | 9.6 |
| 7.9 | 3.60 | 3.18 | 3.18 | 0.40 | 0.21 | -0.05 | 1.23 | 1.14 | 1.23 | 0.01 | 0.11 | 0.08 | 1.851 | 0.324 | 25.97 | 10.1 |
| 8.0 | 3.45 | 3.02 | 3.30 | 0.55 | 0.21 | -0.12 | 1.22 | 1.22 | 0.97 | 0.07 | 0.09 | 0.00 | 1.831 | 0.311 | 25.18 | 9.7 |
| 8.1 | 3.28 | 2.68 | 3.16 | 0.41 | 0.12 | -0.09 | 1.00 | 1.02 | 1.01 | 0.13 | 0.06 | -0.12 | 1.767 | 0.286 | 23.46 | 8.6 |
| 8.2 | 3.73 | 2.90 | 3.51 | 0.44 | 0.10 | -0.07 | 0.89 | 0.95 | 1.00 | 0.21 | 0.00 | -0.05 | 1.856 | 0.255 | 21.22 | 9.7 |
| 8.3 | 3.65 | 3.01 | 3.36 | 0.40 | 0.33 | -0.22 | 1.31 | 0.97 | 1.13 | 0.22 | -0.11 | -0.09 | 1.854 | 0.307 | 25.81 | 9.9 |
| 8.4 | 3.77 | 3.22 | 3.71 | 0.21 | 0.27 | -0.24 | 1.39 | 1.34 | 1.28 | 0.22 | 0.06 | -0.23 | 1.920 | 0.349 | 29.69 | 11.2 |
| 8.5 | 4.21 | 3.05 | 3.62 | 0.36 | 0.27 | -0.10 | 1.42 | 1.44 | 1.54 | 0.37 | 0.01 | -0.42 | 1.942 | 0.378 | 32.56 | 11.7 |
| 8.6 | 3.93 | 2.95 | 3.59 | 0.37 | 0.34 | 0.08 | 1.40 | 0.98 | 1.10 | 0.16 | 0.07 | -0.24 | 1.893 | 0.306 | 26.66 | 10.5 |
| 8.7 | 3.95 | 3.03 | 4.05 | 0.13 | 0.36 | 0.09 | 1.80 | 1.15 | 1.45 | 0.18 | 0.23 | -0.22 | 1.954 | 0.375 | 33.05 | 11.8 |
| 8.8 | 3.73 | 2.91 | 3.80 | 0.22 | 0.42 | 0.02 | 2.36 | 1.60 | 1.99 | 0.09 | 0.21 | 0.39 | 1.935 | 0.513 | 45.71 | 12.7 |
| 8.9 | 3.92 | 3.18 | 4.33 | 0.41 | 0.46 | -0.39 | 1.79 | 1.16 | 1.86 | 0.14 | 0.39 | -0.06 | 1.993 | 0.403 | 36.32 | 12.4 |
| 9.0 | 3.60 | 3.00 | 3.33 | 0.34 | -0.08 | -0.28 | 2.07 | 1.27 | 2.25 | 0.25 | 0.53 | -0.34 | 1.886 | 0.494 | 45.02 | 12.0 |
| 9.1 | 3.42 | 2.86 | 2.86 | 0.42 | 0.13 | 0.01 | 2.24 | 1.36 | 2.02 | 0.21 | 0.21 | -0.28 | 1.819 | 0.515 | 47.46 | 11.4 |
| 9.2 | 3.38 | 3.15 | 3.09 | 0.46 | 0.17 | 0.13 | 2.50 | 1.55 | 1.98 | 0.49 | 0.27 | -0.28 | 1.869 | 0.539 | 50.23 | 12.2 |
| 9.3 | 3.50 | 2.91 | 3.33 | 0.39 | 0.15 | 0.06 | 2.22 | 1.51 | 1.97 | 0.54 | 0.37 | -0.18 | 1.872 | 0.507 | 47.83 | 11.9 |
| 9.4 | 3.12 | 2.66 | 2.87 | 0.14 | 0.25 | 0.19 | 1.99 | 1.33 | 1.61 | 0.39 | 0.31 | -0.04 | 1.761 | 0.466 | 44.44 | 10.1 |
| 9.5 | 3.37 | 2.95 | 3.30 | 0.14 | 0.05 | 0.04 | 2.54 | 1.45 | 2.04 | 0.43 | 0.80 | 0.05 | 1.869 | 0.538 | 51.78 | 12.3 |
| 9.6 | 3.21 | 2.92 | 3.54 | 0.21 | -0.06 | -0.10 | 2.34 | 1.47 | 1.82 | 0.39 | 0.38 | 0.06 | 1.864 | 0.503 | 48.92 | 11.9 |
| 9.7 | 2.93 | 2.85 | 3.30 | 0.19 | -0.03 | -0.11 | 2.66 | 1.73 | 2.54 | 0.57 | 0.34 | -0.14 | 1.848 | 0.625 | 61.40 | 13.0 |
| 9.8 | 3.12 | 2.84 | 3.49 | 0.14 | 0.01 | -0.15 | 2.13 | 1.49 | 2.40 | 0.37 | 0.43 | -0.08 | 1.856 | 0.540 | 53.67 | 12.1 |
| 9.9 | 3.27 | 2.93 | 3.37 | 0.22 | -0.16 | -0.27 | 2.64 | 1.62 | 2.93 | 0.41 | 0.42 | -0.28 | 1.895 | 0.632 | 63.45 | 13.7 |
| 10.0 | 3.17 | 3.06 | 2.96 | 0.30 | -0.24 | -0.18 | 2.53 | 1.61 | 2.60 | 0.47 | 0.38 | -0.23 | 1.852 | 0.607 | 61.52 | 13.0 |
| 10.1 | 3.42 | 3.22 | 3.21 | 0.24 | -0.13 | -0.09 | 3.12 | 2.34 | 3.29 | 0.81 | 0.08 | -0.60 | 1.959 | 0.744 | 76.19 | 15.8 |
| 10.2 | 2.87 | 2.64 | 2.75 | -0.21 | 0.05 | 0.12 | 3.36 | 2.45 | 3.31 | 0.79 | 0.46 | -0.35 | 1.852 | 0.821 | 84.92 | 16.0 |
| 10.3 | 3.06 | 2.70 | 2.56 | 0.14 | -0.16 | 0.06 | 3.22 | 1.98 | 3.52 | 0.54 | 0.40 | -0.32 | 1.843 | 0.789 | 82.41 | 15.4 |
| 10.4 | 2.87 | 2.55 | 1.98 | 0.19 | -0.15 | 0.28 | 3.74 | 2.20 | 3.51 | 0.89 | 0.29 | -0.63 | 1.799 | 0.877 | 92.39 | 16.5 |
| 10.5 | 1.89 | 2.22 | 1.61 | -0.23 | -0.28 | 0.26 | 3.95 | 2.18 | 3.10 | 0.99 | 0.51 | -0.11 | 1.663 | 0.925 | 98.43 | 16.5 |
| 10.6 | 1.78 | 2.43 | 1.73 | -0.24 | -0.41 | 0.18 | 3.31 | 1.95 | 2.75 | 0.80 | 0.16 | -0.26 | 1.628 | 0.820 | 88.05 | 14.7 |
| 10.7 | 1.57 | 2.28 | 1.56 | -0.45 | -0.24 | 0.27 | 3.44 | 2.24 | 2.86 | 0.83 | 0.24 | -0.29 | 1.608 | 0.884 | 95.92 | 15.9 |
| 10.8 | 1.06 | 1.97 | 1.39 | -0.74 | -0.36 | 0.31 | 3.25 | 2.14 | 2.69 | 0.72 | 0.36 | -0.18 | 1.508 | 0.895 | 97.94 | 16.2 |
| 10.9 | 1.17 | 2.15 | 1.42 | -0.67 | -0.36 | 0.30 | 2.53 | 1.98 | 2.36 | 0.36 | 0.20 | -0.18 | 1.477 | 0.775 | 85.64 | 13.7 |
| 11.0 | 1.41 | 2.16 | 1.62 | -0.56 | -0.43 | 0.29 | 2.44 | 1.92 | 2.21 | 0.36 | 0.15 | -0.14 | 1.503 | 0.728 | 81.19 | 12.7 |
| 11.1 | 1.31 | 1.92 | 1.55 | -0.58 | -0.42 | 0.35 | 2.45 | 2.12 | 2.44 | 0.28 | 0.01 | -0.11 | 1.487 | 0.786 | 88.44 | 13.6 |
| 11.2 | 1.44 | 1.86 | 1.42 | -0.51 | -0.35 | 0.40 | 2.12 | 1.64 | 2.02 | 0.28 | -0.05 | 0.05 | 1.425 | 0.676 | 76.71 | 10.9 |
| 11.3 | 1.61 | 2.16 | 1.73 | -0.57 | -0.22 | 0.27 | 2.20 | 1.64 | 2.19 | 0.14 | -0.03 | 0.05 | 1.509 | 0.667 | 76.36 | 11.1 |
| 11.4 | 1.45 | 2.13 | 1.45 | -0.59 | -0.31 | 0.29 | 2.37 | 1.80 | 2.34 | 0.22 | 0.02 | 0.07 | 1.486 | 0.730 | 84.38 | 12.4 |
| 11.5 | 1.53 | 2.27 | 1.37 | -0.77 | -0.21 | 0.21 | 2.17 | 1.74 | 1.97 | 0.01 | -0.07 | 0.08 | 1.473 | 0.666 | 77.68 | 11.2 |
| 11.6 | 1.34 | 1.93 | 1.25 | -0.47 | -0.17 | 0.26 | 2.21 | 2.00 | 2.02 | -0.15 | 0.05 | 0.12 | 1.427 | 0.727 | 85.53 | 11.6 |
| 11.7 | 1.34 | 2.02 | 1.36 | -0.51 | -0.26 | 0.17 | 2.33 | 1.97 | 1.80 | -0.02 | 0.01 | 0.09 | 1.439 | 0.707 | 83.79 | 11.3 |
| 11.8 | 1.06 | 1.92 | 1.60 | -0.45 | -0.28 | 0.22 | 2.20 | 1.85 | 1.82 | -0.03 | -0.01 | 0.10 | 1.415 | 0.690 | 82.57 | 11.0 |
| 11.9 | 1.17 | 1.86 | 1.49 | -0.43 | -0.29 | 0.19 | 1.92 | 1.82 | 1.80 | -0.12 | -0.04 | 0.11 | 1.395 | 0.661 | 79.75 | 10.2 |
| 12.0 | 1.28 | 1.88 | 1.62 | -0.41 | -0.31 | 0.16 | 1.97 | 1.93 | 1.87 | -0.16 | -0.18 | 0.23 | 1.430 | 0.673 | 81.83 | 10.4 |
| 12.1 | 1.16 | 1.79 | 1.53 | -0.38 | -0.17 | 0.12 | 1.89 | 1.83 | 1.98 | -0.22 | -0.24 | 0.14 | 1.399 | 0.680 | 83.41 | 10.2 |
| 12.2 | 1.11 | 1.80 | 1.50 | -0.25 | -0.18 | 0.12 | 1.79 | 1.80 | 1.93 | -0.27 | -0.22 | 0.23 | 1.382 | 0.665 | 82.27 | 9.8 |
| 12.3 | 1.24 | 1.77 | 1.39 | -0.25 | -0.08 | 0.04 | 1.74 | 1.79 | 1.96 | -0.15 | -0.16 | 0.14 | 1.381 | 0.663 | 82.70 | 9.7 |
| 12.4 | 1.20 | 1.91 | 1.31 | -0.28 | -0.08 | 0.01 | 1.68 | 1.73 | 1.78 | -0.23 | -0.17 | 0.20 | 1.369 | 0.631 | 79.32 | 9.0 |
| 12.5 | 1.19 | 1.82 | 1.38 | -0.14 | 0.00 | -0.05 | 1.48 | 1.75 | 1.72 | -0.19 | -0.10 | 0.11 | 1.354 | 0.610 | 77.31 | 8.5 |
| 12.6 | 1.39 | 1.83 | 1.35 | -0.20 | -0.03 | 0.01 | 1.48 | 1.84 | 1.66 | -0.10 | -0.08 | 0.08 | 1.375 | 0.605 | 77.21 | 8.5 |
| 12.7 | 1.38 | 1.73 | 1.36 | -0.23 | -0.03 | -0.04 | 1.58 | 1.80 | 1.70 | -0.12 | -0.07 | 0.09 | 1.369 | 0.620 | 79.77 | 8.7 |
| 12.8 | 1.38 | 1.74 | 1.33 | -0.27 | -0.05 | -0.03 | 1.54 | 1.78 | 1.61 | -0.17 | -0.08 | 0.04 | 1.360 | 0.605 | 78.47 | 8.4 |
| 12.9 | 1.34 | 1.66 | 1.34 | -0.21 | 0.01 | 0.01 | 1.56 | 1.75 | 1.62 | -0.24 | -0.09 | 0.00 | 1.348 | 0.610 | 79.73 | 8.4 |
| 13.0 | 1.33 | 1.62 | 1.23 | -0.16 | -0.03 | 0.10 | 1.37 | 1.71 | 1.53 | -0.25 | -0.04 | 0.06 | 1.317 | 0.584 | 76.90 | 7.8 |
| 13.5 | 1.51 | 1.66 | 1.48 | -0.09 | -0.05 | 0.00 | 1.48 | 1.66 | 1.41 | -0.27 | -0.07 | 0.05 | 1.364 | 0.555 | 75.97 | 7.5 |
| 14.0 | 1.60 | 1.63 | 1.68 | 0.05 | -0.11 | -0.01 | 1.29 | 1.46 | 1.20 | -0.15 | -0.02 | 0.07 | 1.367 | 0.482 | 68.38 | 6.3 |
| 14.5 | 1.76 | 1.68 | 1.82 | 0.07 | -0.03 | -0.02 | 1.43 | 1.69 | 1.61 | -0.13 | -0.09 | 0.10 | 1.433 | 0.550 | 80.77 | 7.9 |
| 15.0 | 1.81 | 1.61 | 1.67 | 0.13 | 0.03 | -0.02 | 1.56 | 1.69 | 1.48 | -0.19 | -0.01 | 0.12 | 1.417 | 0.556 | 84.59 | 7.9 |
| 15.5 | 1.79 | 1.51 | 1.71 | 0.15 | 0.04 | -0.04 | 1.79 | 1.81 | 1.58 | -0.15 | -0.03 | 0.11 | 1.427 | 0.606 | 95.14 | 8.9 |
| 16.0 | 1.75 | 1.42 | 1.75 | 0.29 | 0.04 | -0.14 | 1.65 | 1.66 | 1.57 | -0.03 | 0.01 | 0.05 | 1.405 | 0.579 | 93.84 | 8.4 |
| 16.5 | 1.65 | 1.66 | 1.78 | 0.10 | 0.02 | -0.08 | 1.90 | 1.87 | 1.67 | -0.01 | -0.03 | 0.07 | 1.446 | 0.627 | 104.89 | 9.3 |
| 17.0 | 1.52 | 1.48 | 1.71 | 0.14 | 0.06 | -0.13 | 1.89 | 1.78 | 1.89 | 0.06 | -0.09 | -0.05 | 1.414 | 0.655 | 112.81 | 9.6 |
| 17.5 | 1.48 | 1.01 | 1.53 | 0.23 | 0.10 | -0.08 | 1.95 | 2.01 | 1.86 | 0.02 | -0.01 | -0.05 | 1.360 | 0.712 | 126.28 | 10.8 |
| 18.0 | 1.22 | 0.48 | 1.48 | 0.35 | 0.20 | -0.22 | 1.81 | 1.95 | 1.99 | 0.08 | 0.04 | 0.01 | 1.274 | 0.751 | 137.03 | 12.3 |
| 18.5 | 1.29 | 0.71 | 1.45 | 0.27 | 0.10 | -0.23 | 2.05 | 1.71 | 2.02 | 0.18 | 0.02 | -0.12 | 1.302 | 0.739 | 138.51 | 11.5 |
| 19.0 | 1.12 | 0.68 | 1.31 | 0.29 | 0.11 | -0.03 | 2.07 | 1.51 | 2.09 | 0.24 | 0.11 | -0.10 | 1.264 | 0.748 | 144.01 | 11.5 |
| 19.5 | 0.92 | 0.66 | 1.10 | 0.17 | 0.01 | -0.08 | 2.17 | 1.52 | 2.44 | 0.26 | 0.15 | -0.18 | 1.250 | 0.817 | 161.43 | 12.8 |
| 20.0 | 0.78 | 0.75 | 0.86 | 0.13 | 0.01 | -0.06 | 2.07 | 1.49 | 2.42 | 0.29 | 0.07 | -0.13 | 1.212 | 0.821 | 166.44 | 12.9 |
| 20.5 | 0.59 | 0.69 | 0.67 | 0.06 | 0.01 | 0.06 | 2.02 | 1.61 | 2.34 | 0.38 | 0.13 | -0.15 | 1.171 | 0.849 | 176.47 | 13.7 |
| 21.0 | 0.47 | 0.62 | 0.41 | 0.00 | 0.04 | 0.06 | 1.85 | 1.44 | 2.18 | 0.26 | 0.06 | -0.11 | 1.094 | 0.835 | 177.64 | 13.7 |
| 21.5 | 0.33 | 0.47 | 0.17 | -0.09 | 0.03 | 0.06 | 1.87 | 1.41 | 1.91 | 0.29 | 0.11 | -0.04 | 1.021 | 0.846 | 184.35 | 14.8 |
| 22.0 | 0.23 | 0.37 | 0.02 | -0.08 | -0.05 | 0.03 | 1.75 | 1.36 | 1.74 | 0.27 | 0.09 | -0.05 | 0.957 | 0.843 | 187.94 | 15.6 |
| 22.5 | 0.19 | 0.40 | 0.08 | -0.15 | -0.06 | -0.01 | 1.68 | 1.21 | 1.51 | 0.28 | 0.09 | -0.05 | 0.923 | 0.794 | 181.11 | 14.6 |
| 23.0 | 0.01 | 0.31 | 0.11 | -0.18 | -0.03 | 0.08 | 1.66 | 1.26 | 1.49 | 0.30 | 0.00 | -0.08 | 0.900 | 0.816 | 190.24 | 15.6 |
| 23.5 | 0.01 | 0.32 | -0.02 | -0.23 | -0.04 | 0.06 | 1.34 | 1.12 | 1.30 | 0.14 | 0.05 | -0.07 | 0.825 | 0.759 | 180.78 | 15.6 |
| 24.0 | 0.12 | 0.35 | 0.04 | -0.17 | -0.06 | 0.06 | 1.24 | 1.12 | 1.28 | 0.12 | -0.02 | -0.09 | 0.835 | 0.726 | 176.67 | 14.4 |
| 24.5 | 0.07 | 0.30 | -0.03 | -0.18 | -0.02 | 0.05 | 1.21 | 1.02 | 1.16 | 0.06 | 0.03 | -0.02 | 0.791 | 0.716 | 177.77 | 15.2 |
| 25.0 | 0.06 | 0.25 | -0.01 | -0.16 | -0.01 | 0.02 | 1.22 | 1.05 | 1.14 | 0.05 | -0.02 | -0.03 | 0.788 | 0.720 | 182.45 | 15.3 |

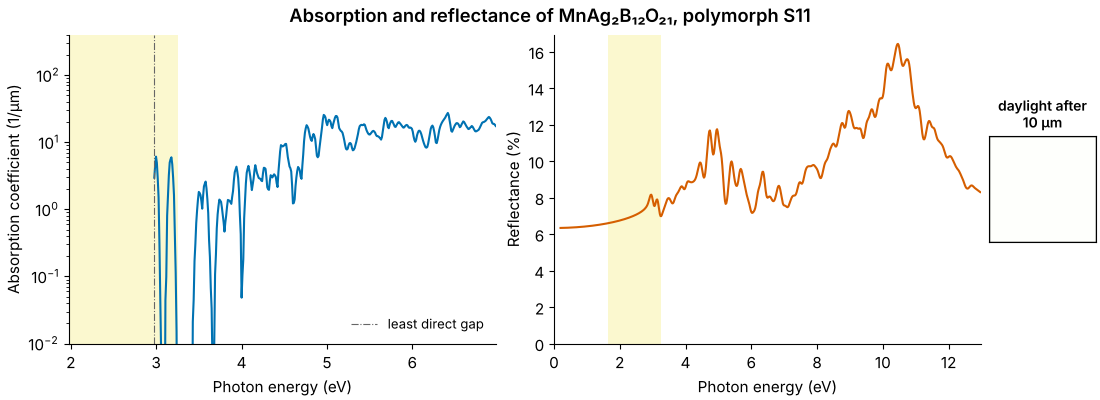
The absorption coefficient of the mean permittivity (left), and the reflectance face on as a mean over polarisations, smoothed by 0.05 eV (middle), moved up by 1.27 eV to HSE06's gap. Yellow marks the visible range. The square is the colour of daylight after 10 µm of the crystal, with no loss to reflection.

Daylight that has passed 10 µm of the crystal has the CIELAB coordinates L* 100, a* -1, b* 2, which is colourless. With no shift it has L* 72, a* 34, b* 64, which is orange. Daylight and the eye are the CIE's standards, D65 and the observer of 1931. Excitons, which are left out, absorb below the gap, and so could colour it.

These are the most prominent peaks of the mean ε₂ between bands below 13 eV, after smoothing by 0.1 eV. The shares are those of the transitions within 0.25 eV of each, by the shells on which they start and end.

| Energy (eV) | ε₂ | Largest shares |
| --- | --- | --- |
| 5.02 | 1.28 | O p → Mn d 41%, Ag d → Mn d 26% and O p → O p 13% |
| 5.76 | 1.07 | O p → Mn d 49%, Ag d → Mn d 15% and O p → O p 14% |
| 6.42 | 1.02 | O p → Mn d 49%, O p → O p 15% and Ag d → Mn d 10% |
| 10.42 | 3.00 | O p → B p 32% and O p → O p 21% |

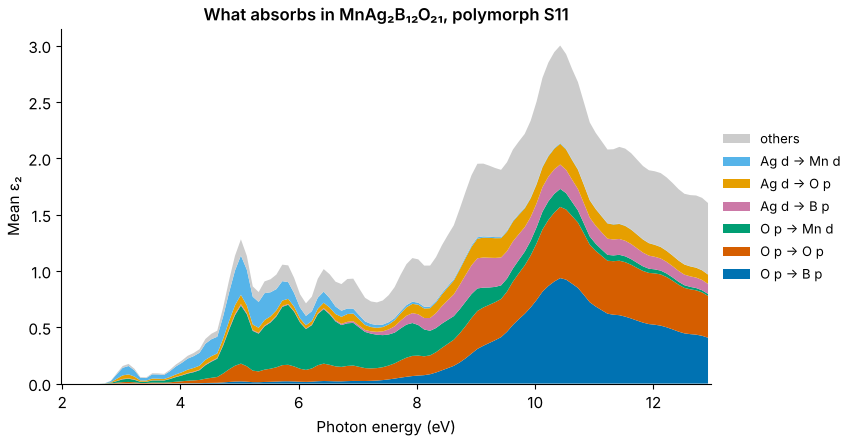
The mean ε₂, moved up by 1.27 eV to HSE06's gap, smoothed by 0.1 eV and split by the shells on which its transitions start and end. The shares are those at the coarser mesh's points, by the states' weights in the atoms' spheres.

#### Energy loss and films

A fast electron loses energy in proportion to −Im(1/ε), which peaks at a plasmon, where ε₁ passes through zero. A peak at which ε₁ stays far from zero comes from transitions between bands, and the main plasmon can lie above the range shown. Local fields, which are left out, move such peaks, and transitions above 30 eV count here only by their static part. The curve is highest near the end of its range, and isn't reliable there, since local fields can damp such a rise strongly and the calculated bands are running out.

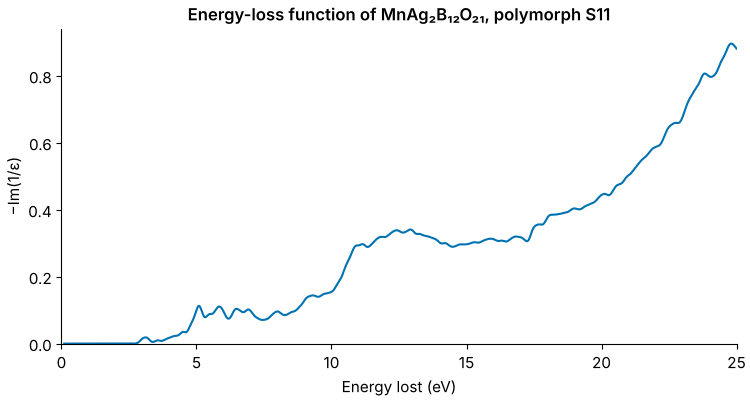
The loss function of the mean permittivity, as fast electrons would see it at small angles, moved up by 1.27 eV to HSE06's gap, smoothed by 0.1 eV.

A free-standing film of thickness d passes the share |(1 − r²) e^(iδ) / (1 − r² e^(2iδ))|² of the light, with r = (√ε − 1)/(√ε + 1) and δ = 2π √ε d/λ. The table gives it in %, for the mean permittivity.

| Wavelength (nm) | 50 nm | 200 nm | 1000 nm |
| --- | --- | --- | --- |
| 193 | 24.9 | 0.5 | 0.0 |
| 248 | 36.3 | 2.5 | 0.0 |
| 355 | 67.7 | 70.1 | 18.7 |
| 405 | 76.0 | 82.8 | 75.4 |
| 486 | 79.0 | 76.3 | 96.4 |
| 589 | 83.7 | 93.3 | 89.6 |
| 656 | 86.0 | 99.6 | 92.1 |
| 1064 | 93.7 | 80.2 | 93.5 |
| 1550 | 96.9 | 78.2 | 93.4 |
| 2500 | 98.8 | 86.1 | 81.8 |

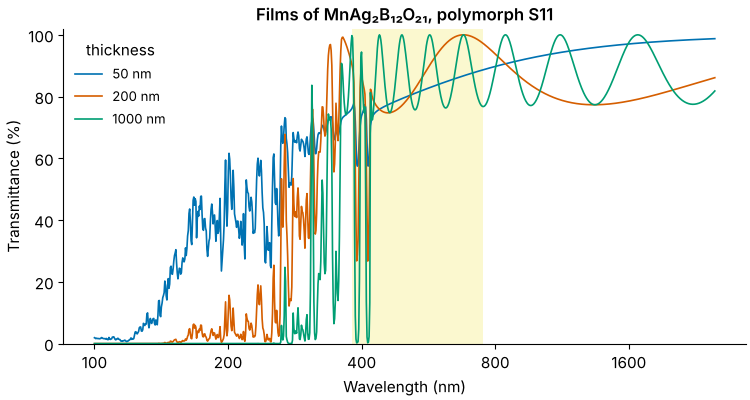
The transmittance of free-standing films of fine grains, with their interference fringes, moved up by 1.27 eV to HSE06's gap. Yellow marks the visible range.

#### Refractive index

Under the gap the principal indices are the roots of the tensor's eigenvalues, and the birefringence is the greatest less the least. The lattice's part, which lowers the index in the infrared, is left out.

| Wavelength (nm) | Least | Middle | Greatest | Mean | Birefringence |
| --- | --- | --- | --- | --- | --- |
| 486 | 1.652 | 1.751 | 1.777 | 1.727 | 0.125 |
| 589 | 1.631 | 1.728 | 1.755 | 1.705 | 0.125 |
| 656 | 1.624 | 1.720 | 1.748 | 1.697 | 0.124 |
| 1064 | 1.609 | 1.703 | 1.731 | 1.681 | 0.122 |
| 1550 | 1.604 | 1.698 | 1.726 | 1.676 | 0.121 |
| 2500 | 1.602 | 1.696 | 1.723 | 1.673 | 0.121 |
| 5000 | 1.601 | 1.695 | 1.722 | 1.672 | 0.121 |

The Abbe number is (n₅₈₉ − 1)/(n₄₈₆ − n₆₅₆) = 0.7047/0.02936 = 24. Infrared phonons and excitons, which are missing, would both lower it.

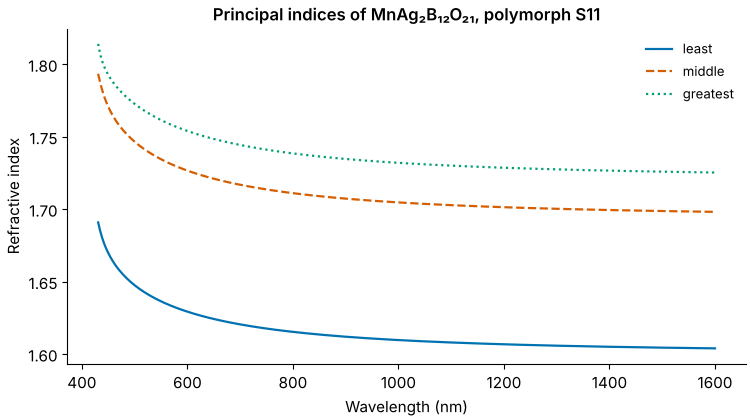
The three principal refractive indices where the crystal doesn't absorb by direct transitions, moved up by 1.27 eV to HSE06's gap. The lattice's part is left out.

Up to 2.23 eV the mean permittivity fits Sellmeier's form n² = 2.2601 + 0.5381 λ²/(λ² − 0.05921), with λ in µm, and misses by 1.2e-04 as a root mean square. From it come the group index, n − λ dn/dλ, and the dispersion of the group velocity, λ³/(2πc²) d²n/dλ². The lattice's part, which turns the dispersion negative in the infrared, is left out.

| Wavelength (nm) | Index | Group index | Dispersion (fs²/mm) |
| --- | --- | --- | --- |
| 589 | 1.706 | 1.784 | 308 |
| 656 | 1.698 | 1.757 | 245 |
| 1064 | 1.682 | 1.700 | 113 |
| 1550 | 1.677 | 1.685 | 71 |
| 2500 | 1.674 | 1.677 | 42 |

#### As a solar absorber

A film of thickness d with a mirror behind it absorbs the share 1 − exp(−2αd) of each energy in the standard spectrum AM1.5G (ASTM G173, 1000 W/m²), which gives its short-circuit current J. Its dark current is taken as the emission of a perfect absorber with its gap of 2.9546 eV, without spin–orbit coupling, at 300 K: J₀ = 2πq (kT)³ (x² + 2x + 2) exp(−x)/(h³c²) = 8.43e-44 mA/cm², with q the electron's charge and x the gap over kT. So a weak edge lowers the current, and isn't allowed to raise the open-circuit voltage, V = kT ln(J/J₀ + 1)/q. The efficiency is the greatest power on the diode's curve, J × V × the fill factor, over the sunlight's. All the sunlight above the gap would give 2.1 mA/cm² and 5.2%, which is Shockley and Queisser's limit. Defects, reflection and transport are left out.

| Thickness (nm) | J (mA/cm²) | Share of the light above the gap (%) | V (V) | Fill factor | Efficiency (%) |
| --- | --- | --- | --- | --- | --- |
| 50 | 0.22 | 10 | 2.525 | 0.943 | 0.5 |
| 100 | 0.38 | 18 | 2.539 | 0.944 | 0.9 |
| 200 | 0.57 | 27 | 2.550 | 0.944 | 1.4 |
| 500 | 0.82 | 39 | 2.559 | 0.944 | 2.0 |
| 1000 | 0.96 | 45 | 2.563 | 0.944 | 2.3 |
| 2000 | 1.06 | 50 | 2.566 | 0.944 | 2.6 |
| 5000 | 1.15 | 54 | 2.568 | 0.944 | 2.8 |

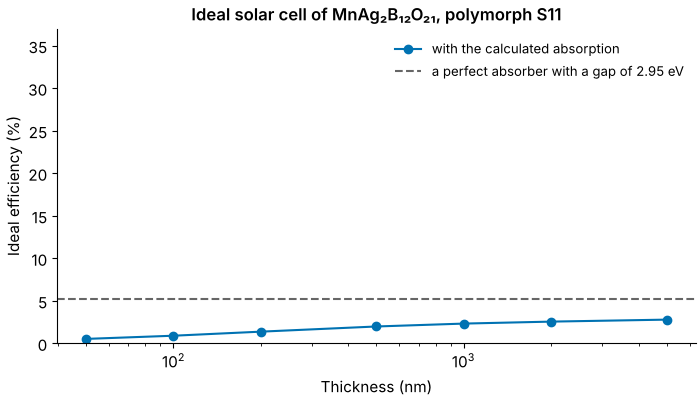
An ideal solar cell's efficiency against the film's thickness, with two passes of the light and a perfect absorber's dark current.

#### Error bars

Each value was found again from the coarser mesh's spectrum, and with the gap raised by its own error bar. Its error bar is the root of the sum of the two changes' squares. That covers the sampling of the Brillouin zone alone. The last column has each value with r²SCAN+rVV10+U's own gap, and so shows how much it hangs on the functional. Neither covers excitons, local fields or the lattice's motion.

|  | Finer mesh | Coarser mesh | Gap raised by its error bar | ± | With no shift |
| --- | --- | --- | --- | --- | --- |
| Mean electronic permittivity after the shift | 2.798 | 2.800 | 2.789 | 0.010 | 3.057 |
| Least principal permittivity | 2.561 | 2.562 | 2.553 | 0.008 | 2.783 |
| Greatest principal permittivity | 2.963 | 2.964 | 2.952 | 0.010 | 3.247 |
| Mean index at 589 nm | 1.7047 | 1.7050 | 1.7008 | 0.0039 | – |
| Birefringence at 589 nm without local fields | 0.1248 | 0.1249 | 0.1243 | 0.0005 | – |
| Abbe number | 24.0 | 24.3 | 25.3 | 1.3 | – |
| Energy at which absorption first reaches 1 per µm (eV) | 2.978 | 2.978 | 3.034 | 0.056 | 1.706 |
| Absorption 0.5 eV above the least direct gap (1/µm) | 0.92 | 0.94 | 0.96 | 0.04 | 0.55 |
| Absorption 1 eV above the least direct gap (1/µm) | 1.07 | 0.97 | 1.17 | 0.15 | 0.65 |
| Ideal solar efficiency of a 500 nm film (%) | 1.99 | 1.98 | 1.80 | 0.19 | 11.80 |
| Ideal solar efficiency of a 2 µm film (%) | 2.56 | 2.52 | 2.33 | 0.23 | 16.33 |
| Solar limit of a perfect absorber with the same gap (%) | 5.17 | 5.17 | 4.48 | 0.69 | 29.29 |
| Reflectance at 589 nm (%) | 6.80 | 6.80 | 6.74 | 0.06 | 8.14 |

The error bar of HSE06's gaps is the 0.0563 eV between its two meshes, and covers the mesh alone.

#### Limits

The shift rests on HSE06. Another hybrid can give another gap, which the error bars don't cover.

Local fields differ between the axes, so they can change the birefringence by far more than its error bar here. A self-consistent response to a field includes them, and this spectrum doesn't.

Transitions within an open shell (d–d or f–f), which are weak but can set a crystal's colour, aren't described by independent electrons. Nor are the multiplets and the pull of a hole left in such a shell, so an edge that starts on one is rough.



Further known sources of error: the limited number of empty bands.

## Carrier masses of MnAg2B12O21 (S11)

The bands are VASP's, in r²SCAN, with a Hubbard U where the polymorph has one.

The values are those of state S11, which stands for the polymorph.

### The bands

The cell, in Å, is the one relaxed in r²SCAN+rVV10, with 36 atoms. Tensors below are in its Cartesian frame, directions in square brackets are the nearest short multiples of its vectors, within 8°, and k-points are fractions of its reciprocal vectors.

```
    6.2733     0.0435     0.0237
    1.0435     7.8366    -0.0548
    1.5633     2.8774     7.6711
```

The density was found in r²SCAN+U without spin–orbit coupling, in VASP, with plane waves to 500 eV on a 4×4×4 mesh. rVV10, which serves the forces, is left out. U − J is 1.6 eV on Mn d, as fixed by matching HSE06's moment in this compound. The moments were started parallel, which needn't be the lowest order, and the cell ended with 3.0 μB. That state is kept at every temperature. That parts the two spins' edges by 10 meV for holes and 884 meV for electrons. Once heat disorders the moments both spins would count alike, which can double a band's effective density of states and add up to (k/e) ln 2 to the size of its Seebeck coefficient.

VASP printed these iterations, with the energy, its change and the residuals:

```
       N       E                     dE             d eps       ncg     rms          rms(c)
DAV:   1     0.322867115931E+04    0.32287E+04   -0.10842E+05 25022   0.167E+03
DAV:   2     0.115298844945E+02   -0.32171E+04   -0.29933E+04 29634   0.842E+02
DAV:   3    -0.437344036276E+03   -0.44887E+03   -0.43146E+03 37040   0.317E+02
DAV:   4    -0.467386891266E+03   -0.30043E+02   -0.29201E+02 39232   0.961E+01
DAV:   5    -0.468904886470E+03   -0.15180E+01   -0.14726E+01 31848   0.171E+01
DAV:   6    -0.469091196733E+03   -0.18631E+00   -0.18404E+00 38544   0.819E+00    0.397E+01
DAV:   7    -0.357717279088E+03    0.11137E+03   -0.72768E+01 36008   0.719E+01    0.238E+01
DAV:   8    -0.351822938523E+03    0.58943E+01   -0.29743E+01 38056   0.240E+01    0.141E+01
DAV:   9    -0.349518262781E+03    0.23047E+01   -0.80433E+00 38416   0.345E+01    0.909E+00
DAV:  10    -0.349454549212E+03    0.63714E-01   -0.12581E+00 36800   0.137E+01    0.613E+00
DAV:  11    -0.349496021266E+03   -0.41472E-01   -0.11894E+00 37708   0.856E+00    0.293E+00
DAV:  12    -0.349556363531E+03   -0.60342E-01   -0.20036E-01 37384   0.371E+00    0.947E-01
DAV:  13    -0.349568559972E+03   -0.12196E-01   -0.60450E-02 38694   0.276E+00    0.463E-01
DAV:  14    -0.349569304631E+03   -0.74466E-03   -0.13549E-02 37528   0.133E+00    0.234E-01
DAV:  15    -0.349570840421E+03   -0.15358E-02   -0.32955E-03 35920   0.514E-01    0.103E-01
DAV:  16    -0.349571014968E+03   -0.17455E-03   -0.49298E-04 29892   0.219E-01    0.505E-02
DAV:  17    -0.349571060579E+03   -0.45611E-04   -0.20712E-04 20590   0.126E-01    0.238E-02
DAV:  18    -0.349571070131E+03   -0.95520E-05   -0.59768E-05 13976   0.120E-01    0.116E-02
DAV:  19    -0.349571072880E+03   -0.27484E-05   -0.40378E-05 13214   0.676E-02
   1 F= -.34957107E+03 E0= -.34957107E+03  d E =-.430895E-18  mag=     3.0000
```

Transport needs the bands' slopes within a few kT of each edge, which a uniform mesh smooths over where a valley is narrow. So the levels were found on an 8×6×6 mesh. No band bends sharply enough near an edge to need a finer spacing there. The mesh has 148 distinct k-points. 14 valence and 5 conduction levels come within 1.2 eV of the edges, and BoltzTraP2 fitted each by a Fourier series that reaches 91 Å in real space. The density, the levels and the fit took 5462 s on 16 CPUs (AMD EPYC).

These are the levels in eV that VASP returned at those k-points, beginning with the nearest to either edge. V1 is the highest valence level and C1 the lowest conduction level.

| k | V3 | V2 | V1 | C1 | C2 | C3 |
| --- | --- | --- | --- | --- | --- | --- |
| (0.5, 0, 0.5) | 1.8874 | 2.1229 | 2.1329 | 3.8137 | 4.4188 | 4.6837 |
| (0, 0.5, 0.5) | 1.9352 | 2.0649 | 2.0754 | 3.7983 | 4.3602 | 4.6991 |
| (0.125, −0.333, −0.333) | 1.9297 | 2.0805 | 2.0850 | 3.7987 | 4.3689 | 4.6974 |
| (0, 0.333, 0.333) | 1.9372 | 2.0719 | 2.0780 | 3.7992 | 4.3610 | 4.6980 |
| (0.125, −0.167, −0.167) | 1.9378 | 2.0862 | 2.0889 | 3.7996 | 4.3724 | 4.6947 |
| (0.25, −0.167, −0.167) | 1.9242 | 2.0808 | 2.0863 | 3.7998 | 4.3903 | 4.6926 |
| (0.125, 0.5, 0.5) | 1.9252 | 2.0680 | 2.0775 | 3.7999 | 4.3644 | 4.6996 |
| (0, 0.167, 0.167) | 1.9420 | 2.0826 | 2.0842 | 3.8006 | 4.3628 | 4.6961 |
| (0.125, 0.5, 0.333) | 1.9338 | 2.0581 | 2.0624 | 3.8006 | 4.3660 | 4.6974 |
| (0.25, −0.333, −0.333) | 1.9091 | 2.0866 | 2.0883 | 3.8008 | 4.3829 | 4.6971 |
| (0, 0.333, 0.167) | 1.9374 | 2.0784 | 2.0810 | 3.8011 | 4.3635 | 4.6947 |
| (0.375, −0.167, −0.167) | 1.9169 | 2.0681 | 2.0764 | 3.8012 | 4.4064 | 4.6895 |
| (0.375, 0, 0.5) | 1.8893 | 2.1198 | 2.1299 | 3.8153 | 4.4114 | 4.6870 |
| (0, 0, 0) | 1.9450 | 2.0849 | 2.0896 | 3.8013 | 4.3639 | 4.6954 |
| (0.125, 0.333, 0.167) | 1.9382 | 2.0620 | 2.0628 | 3.8013 | 4.3660 | 4.6967 |
| (0, 0.5, 0.333) | 1.9319 | 2.0703 | 2.0784 | 3.8014 | 4.3622 | 4.6963 |
| (0.125, 0, 0) | 1.9414 | 2.0789 | 2.0854 | 3.8015 | 4.3713 | 4.6946 |
| (0.5, 0, 0) | 1.9289 | 2.0389 | 2.0546 | 3.8015 | 4.4171 | 4.6826 |
| (0.375, 0, 0) | 1.9284 | 2.0464 | 2.0608 | 3.8016 | 4.4089 | 4.6862 |
| (0.25, 0, 0) | 1.9337 | 2.0635 | 2.0741 | 3.8018 | 4.3897 | 4.6916 |
| (0.125, −0.333, −0.167) | 1.9283 | 2.0898 | 2.0926 | 3.8019 | 4.3713 | 4.6940 |
| (0.125, 0.333, 0.333) | 1.9271 | 2.0657 | 2.0716 | 3.8021 | 4.3632 | 4.6992 |
| (0.125, −0.333, 0.5) | 1.9284 | 2.0728 | 2.0745 | 3.8021 | 4.3697 | 4.6963 |
| (0.25, −0.333, 0.5) | 1.9108 | 2.0787 | 2.0803 | 3.8024 | 4.3829 | 4.6966 |
| (0.25, 0.5, 0.333) | 1.9182 | 2.0582 | 2.0588 | 3.8025 | 4.3765 | 4.6991 |
| (0.25, 0.333, 0.167) | 1.9306 | 2.0466 | 2.0515 | 3.8026 | 4.3774 | 4.6983 |
| (0.375, 0.167, 0) | 1.9296 | 2.0445 | 2.0599 | 3.8027 | 4.4026 | 4.6918 |
| (0.5, 0.167, 0) | 1.9274 | 2.0466 | 2.0624 | 3.8027 | 4.4125 | 4.6890 |
| (0.125, 0.167, 0.167) | 1.9351 | 2.0718 | 2.0747 | 3.8028 | 4.3664 | 4.6968 |
| (0.25, 0.167, 0) | 1.9342 | 2.0574 | 2.0689 | 3.8028 | 4.3848 | 4.6948 |
| (0.25, −0.167, −0.333) | 1.9137 | 2.0896 | 2.0967 | 3.8028 | 4.3905 | 4.6925 |
| (0.375, 0, −0.167) | 1.9159 | 2.0703 | 2.0846 | 3.8029 | 4.4101 | 4.6861 |
| (0.25, 0, −0.167) | 1.9249 | 2.0804 | 2.0920 | 3.8030 | 4.3917 | 4.6913 |
| (0.25, −0.333, −0.167) | 1.9178 | 2.0917 | 2.0919 | 3.8030 | 4.3856 | 4.6948 |
| (0.375, −0.167, 0) | 1.9296 | 2.0617 | 2.0745 | 3.8031 | 4.4079 | 4.6901 |
| (0.125, 0.167, 0) | 1.9376 | 2.0751 | 2.0816 | 3.8033 | 4.3697 | 4.6949 |
| (0.5, 0.167, 0.167) | 1.9145 | 2.0551 | 2.0645 | 3.8033 | 4.4106 | 4.6878 |
| (0.25, 0.5, 0.5) | 1.9017 | 2.0751 | 2.0813 | 3.8039 | 4.3753 | 4.7004 |
| (0.25, −0.167, 0) | 1.9313 | 2.0784 | 2.0866 | 3.8040 | 4.3917 | 4.6913 |
| (0, 0.167, 0) | 1.9383 | 2.0868 | 2.0905 | 3.8041 | 4.3654 | 4.6933 |
| (0.375, −0.333, −0.167) | 1.9137 | 2.0794 | 2.0836 | 3.8042 | 4.3980 | 4.6959 |
| (0.125, 0.5, −0.333) | 1.9170 | 2.0853 | 2.0940 | 3.8043 | 4.3670 | 4.6967 |
| (0.125, −0.167, −0.333) | 1.9278 | 2.0873 | 2.0923 | 3.8043 | 4.3734 | 4.6941 |
| (0.375, 0.333, 0.167) | 1.9171 | 2.0464 | 2.0534 | 3.8043 | 4.3918 | 4.6983 |
| (0.375, −0.333, −0.333) | 1.8977 | 2.0849 | 2.0860 | 3.8043 | 4.3952 | 4.6966 |
| (0.375, −0.167, −0.333) | 1.8970 | 2.0899 | 2.0978 | 3.8044 | 4.4061 | 4.6895 |
| (0.5, 0, 0.167) | 1.9133 | 2.0645 | 2.0797 | 3.8044 | 4.4175 | 4.6829 |
| (0.125, −0.167, 0) | 1.9338 | 2.0880 | 2.0925 | 3.8045 | 4.3743 | 4.6919 |
| (0.25, 0.167, 0.167) | 1.9230 | 2.0583 | 2.0643 | 3.8047 | 4.3814 | 4.6957 |
| (0.125, 0, −0.167) | 1.9327 | 2.0882 | 2.0965 | 3.8048 | 4.3736 | 4.6935 |
| (0, 0.333, 0.5) | 1.9268 | 2.0746 | 2.0809 | 3.8049 | 4.3626 | 4.6964 |
| (0.375, 0.167, 0.167) | 1.9150 | 2.0506 | 2.0592 | 3.8049 | 4.3999 | 4.6917 |
| (0.5, 0.333, 0.167) | 1.9133 | 2.0609 | 2.0677 | 3.8049 | 4.4006 | 4.6968 |
| (0.25, 0.5, 0.167) | 1.9312 | 2.0543 | 2.0620 | 3.8051 | 4.3811 | 4.6955 |
| (0.5, 0.333, 0) | 1.9244 | 2.0602 | 2.0762 | 3.8056 | 4.4036 | 4.6961 |
| (0.375, 0.333, 0) | 1.9279 | 2.0562 | 2.0708 | 3.8058 | 4.3959 | 4.6967 |
| (0.25, 0.333, 0.333) | 1.9066 | 2.0647 | 2.0682 | 3.8059 | 4.3744 | 4.6998 |
| (0.125, 0.5, 0.167) | 1.9318 | 2.0668 | 2.0690 | 3.8060 | 4.3706 | 4.6924 |
| (0.375, −0.333, 0) | 1.9263 | 2.0727 | 2.0855 | 3.8060 | 4.4007 | 4.6943 |
| (0.375, −0.333, 0.5) | 1.8918 | 2.0875 | 2.0903 | 3.8060 | 4.3950 | 4.6965 |
| (0.375, 0.5, 0.167) | 1.9205 | 2.0585 | 2.0694 | 3.8061 | 4.3923 | 4.6981 |
| (0.375, 0.5, 0.333) | 1.9006 | 2.0685 | 2.0702 | 3.8061 | 4.3881 | 4.7000 |
| (0.25, 0.333, 0) | 1.9280 | 2.0649 | 2.0746 | 3.8066 | 4.3823 | 4.6951 |
| (0.375, 0.167, −0.333) | 1.8930 | 2.1153 | 2.1245 | 3.8148 | 4.4054 | 4.6904 |
| (0.25, −0.333, 0.333) | 1.9188 | 2.0711 | 2.0792 | 3.8068 | 4.3858 | 4.6936 |
| (0.5, 0.167, −0.167) | 1.9146 | 2.0787 | 2.0963 | 3.8070 | 4.4141 | 4.6893 |
| (0.375, 0, 0.167) | 1.9155 | 2.0679 | 2.0817 | 3.8072 | 4.4090 | 4.6870 |
| (0.25, −0.333, 0) | 1.9277 | 2.0847 | 2.0922 | 3.8073 | 4.3886 | 4.6916 |
| (0.5, 0.5, 0) | 1.9241 | 2.0662 | 2.0822 | 3.8073 | 4.3994 | 4.6976 |
| (0, 0, 0.167) | 1.9330 | 2.0903 | 2.0967 | 3.8075 | 4.3657 | 4.6936 |
| (0.5, 0.333, 0.333) | 1.8931 | 2.0772 | 2.0789 | 3.8075 | 4.3979 | 4.6965 |
| (0.25, 0.5, −0.333) | 1.8979 | 2.0948 | 2.1001 | 3.8076 | 4.3783 | 4.6982 |
| (0.375, 0.167, −0.167) | 1.9145 | 2.0828 | 2.0977 | 3.8076 | 4.4053 | 4.6912 |
| (0.375, 0.5, 0) | 1.9240 | 2.0694 | 2.0829 | 3.8077 | 4.3949 | 4.6964 |
| (0.5, 0.5, 0.167) | 1.9100 | 2.0744 | 2.0844 | 3.8078 | 4.3976 | 4.6987 |
| (0.375, 0.5, 0.5) | 1.8896 | 2.0817 | 2.0842 | 3.8079 | 4.3867 | 4.7005 |
| (0.375, −0.333, 0.333) | 1.9022 | 2.0843 | 2.0933 | 3.8079 | 4.3977 | 4.6952 |
| (0, 0.167, 0.333) | 1.9269 | 2.0871 | 2.0890 | 3.8080 | 4.3642 | 4.6950 |
| (0, 0.5, 0.167) | 1.9249 | 2.0840 | 2.0858 | 3.8080 | 4.3666 | 4.6908 |
| (0.375, −0.333, 0.167) | 1.9199 | 2.0753 | 2.0912 | 3.8080 | 4.4006 | 4.6937 |
| (0.125, 0.333, 0) | 1.9273 | 2.0792 | 2.0840 | 3.8081 | 4.3711 | 4.6920 |
| (0.375, 0.333, 0.333) | 1.8964 | 2.0698 | 2.0701 | 3.8082 | 4.3890 | 4.6986 |
| (0.5, 0.167, 0.333) | 1.8917 | 2.0883 | 2.0954 | 3.8083 | 4.4102 | 4.6878 |
| (0.375, −0.167, 0.167) | 1.9176 | 2.0805 | 2.0978 | 3.8085 | 4.4092 | 4.6899 |
| (0.5, 0.167, −0.333) | 1.8951 | 2.1107 | 2.1226 | 3.8120 | 4.4138 | 4.6888 |
| (0.125, −0.333, 0) | 1.9269 | 2.0912 | 2.0945 | 3.8087 | 4.3750 | 4.6895 |
| (0.125, −0.333, 0.333) | 1.9258 | 2.0715 | 2.0747 | 3.8088 | 4.3730 | 4.6917 |
| (0.25, 0.5, 0) | 1.9229 | 2.0775 | 2.0855 | 3.8088 | 4.3841 | 4.6929 |
| (0.5, 0.333, −0.167) | 1.9129 | 2.0829 | 2.0978 | 3.8089 | 4.4041 | 4.6952 |
| (0.5, 0.5, 0.333) | 1.8915 | 2.0833 | 2.0852 | 3.8090 | 4.3937 | 4.6999 |
| (0, 0.333, 0) | 1.9267 | 2.0895 | 2.0918 | 3.8092 | 4.3680 | 4.6897 |
| (0.375, 0.5, −0.167) | 1.9061 | 2.0905 | 2.0965 | 3.8092 | 4.3935 | 4.6973 |
| (0.25, −0.333, 0.167) | 1.9256 | 2.0736 | 2.0857 | 3.8093 | 4.3888 | 4.6908 |
| (0.125, 0.5, −0.167) | 1.9155 | 2.0964 | 2.0985 | 3.8094 | 4.3714 | 4.6916 |
| (0.25, 0, 0.167) | 1.9187 | 2.0778 | 2.0883 | 3.8094 | 4.3900 | 4.6911 |
| (0.125, 0.333, 0.5) | 1.9096 | 2.0835 | 2.0917 | 3.8095 | 4.3653 | 4.6973 |
| (0.375, 0, −0.333) | 1.8985 | 2.1058 | 2.1177 | 3.8095 | 4.4112 | 4.6865 |
| (0.375, 0.5, −0.333) | 1.8911 | 2.0947 | 2.0956 | 3.8095 | 4.3896 | 4.6996 |
| (0.125, 0, 0.167) | 1.9253 | 2.0866 | 2.0938 | 3.8096 | 4.3723 | 4.6927 |
| (0.375, −0.167, 0.5) | 1.8928 | 2.1056 | 2.1149 | 3.8096 | 4.4072 | 4.6897 |
| (0.25, 0, 0.5) | 1.8946 | 2.1116 | 2.1215 | 3.8194 | 4.3938 | 4.6886 |
| (0.5, 0.5, 0.5) | 1.8849 | 2.0844 | 2.0853 | 3.8097 | 4.3916 | 4.7001 |
| (0.25, 0.167, −0.167) | 1.9160 | 2.0905 | 2.1015 | 3.8098 | 4.3886 | 4.6924 |
| (0.25, 0.5, −0.167) | 1.9072 | 2.0998 | 2.1010 | 3.8098 | 4.3825 | 4.6943 |
| (0.25, −0.167, 0.5) | 1.9069 | 2.0945 | 2.1044 | 3.8100 | 4.3920 | 4.6908 |
| (0.25, 0.167, −0.333) | 1.8954 | 2.1143 | 2.1208 | 3.8187 | 4.3890 | 4.6906 |
| (0.375, 0.167, 0.5) | 1.8810 | 2.1160 | 2.1208 | 3.8174 | 4.4029 | 4.6909 |
| (0.5, 0.167, 0.5) | 1.8825 | 2.1135 | 2.1208 | 3.8127 | 4.4119 | 4.6883 |
| (0.125, 0.5, 0) | 1.9219 | 2.0864 | 2.0899 | 3.8105 | 4.3733 | 4.6894 |
| (0.5, 0, 0.333) | 1.8932 | 2.1053 | 2.1175 | 3.8105 | 4.4184 | 4.6835 |
| (0.5, 0.333, 0.5) | 1.8830 | 2.0947 | 2.0965 | 3.8107 | 4.3983 | 4.6964 |
| (0.375, 0.333, −0.167) | 1.9082 | 2.0919 | 2.1027 | 3.8110 | 4.3971 | 4.6951 |
| (0.5, 0.333, −0.333) | 1.8891 | 2.0997 | 2.1066 | 3.8113 | 4.4015 | 4.6958 |
| (0, 0.5, 0) | 1.9214 | 2.0902 | 2.0921 | 3.8114 | 4.3689 | 4.6879 |
| (0.25, −0.167, 0.167) | 1.9228 | 2.0854 | 2.0991 | 3.8115 | 4.3936 | 4.6893 |
| (0.25, 0, −0.333) | 1.9065 | 2.1038 | 2.1148 | 3.8117 | 4.3936 | 4.6899 |
| (0.375, −0.167, 0.333) | 1.9009 | 2.1019 | 2.1158 | 3.8118 | 4.4088 | 4.6896 |
| (0.125, 0.167, 0.333) | 1.9125 | 2.0888 | 2.0893 | 3.8121 | 4.3677 | 4.6953 |
| (0.125, −0.333, 0.167) | 1.9257 | 2.0806 | 2.0871 | 3.8123 | 4.3759 | 4.6882 |
| (0.375, 0.167, 0.333) | 1.8926 | 2.0875 | 2.0925 | 3.8124 | 4.4002 | 4.6916 |
| (0, 0.333, −0.333) | 1.9175 | 2.0845 | 2.0869 | 3.8126 | 4.3666 | 4.6912 |
| (0.125, 0.167, −0.167) | 1.9186 | 2.0956 | 2.1034 | 3.8127 | 4.3739 | 4.6910 |
| (0.25, 0.333, 0.5) | 1.8912 | 2.0924 | 2.0979 | 3.8132 | 4.3767 | 4.6983 |
| (0.25, 0.333, −0.167) | 1.9074 | 2.0989 | 2.1049 | 3.8133 | 4.3842 | 4.6929 |
| (0.125, −0.167, 0.5) | 1.9160 | 2.0874 | 2.0950 | 3.8137 | 4.3758 | 4.6906 |
| (0.375, 0.333, 0.5) | 1.8830 | 2.0972 | 2.0985 | 3.8137 | 4.3905 | 4.6980 |
| (0.25, 0.167, 0.333) | 1.8989 | 2.0886 | 2.0908 | 3.8140 | 4.3823 | 4.6948 |
| (0.375, 0, 0.333) | 1.8940 | 2.1036 | 2.1155 | 3.8142 | 4.4104 | 4.6874 |
| (0.125, −0.167, 0.167) | 1.9254 | 2.0907 | 2.1000 | 3.8143 | 4.3771 | 4.6884 |
| (0.25, −0.167, 0.333) | 1.9083 | 2.0926 | 2.1060 | 3.8146 | 4.3937 | 4.6888 |
| (0, 0.167, −0.167) | 1.9223 | 2.0950 | 2.1020 | 3.8148 | 4.3693 | 4.6891 |
| (0, 0.333, −0.167) | 1.9181 | 2.0922 | 2.0950 | 3.8148 | 4.3694 | 4.6878 |
| (0.375, 0.333, −0.333) | 1.8853 | 2.1100 | 2.1130 | 3.8149 | 4.3945 | 4.6960 |
| (0.125, 0.333, −0.167) | 1.9107 | 2.0997 | 2.1025 | 3.8150 | 4.3728 | 4.6898 |
| (0.125, 0, −0.333) | 1.9133 | 2.0993 | 2.1088 | 3.8157 | 4.3763 | 4.6902 |
| (0.125, 0.333, −0.333) | 1.9031 | 2.0997 | 2.1037 | 3.8158 | 4.3699 | 4.6924 |
| (0.25, 0.167, 0.5) | 1.8881 | 2.1125 | 2.1148 | 3.8210 | 4.3861 | 4.6921 |
| (0.25, 0.333, −0.333) | 1.8908 | 2.1107 | 2.1119 | 3.8166 | 4.3813 | 4.6946 |
| (0, 0.167, 0.5) | 1.9117 | 2.0917 | 2.0949 | 3.8184 | 4.3676 | 4.6905 |
| (0.25, 0, 0.333) | 1.9009 | 2.1010 | 2.1114 | 3.8184 | 4.3922 | 4.6894 |
| (0.125, −0.167, 0.333) | 1.9151 | 2.0890 | 2.0989 | 3.8188 | 4.3777 | 4.6874 |
| (0, 0, 0.333) | 1.9143 | 2.0961 | 2.1043 | 3.8195 | 4.3689 | 4.6896 |
| (0.125, 0.167, −0.333) | 1.9026 | 2.1067 | 2.1116 | 3.8215 | 4.3746 | 4.6889 |
| (0.125, 0, 0.5) | 1.9037 | 2.1018 | 2.1107 | 3.8235 | 4.3770 | 4.6878 |
| (0.125, 0, 0.333) | 1.9098 | 2.0975 | 2.1060 | 3.8206 | 4.3753 | 4.6893 |
| (0.125, 0.167, 0.5) | 1.9003 | 2.1031 | 2.1042 | 3.8214 | 4.3717 | 4.6913 |
| (0, 0.167, −0.333) | 1.9131 | 2.0955 | 2.1016 | 3.8217 | 4.3700 | 4.6875 |
| (0, 0, 0.5) | 1.9089 | 2.0969 | 2.1053 | 3.8252 | 4.3702 | 4.6873 |

BoltzTraP2 returned 2.1329 eV for the valence band's top and 3.7983 eV for the conduction band's bottom. Their difference is a gap of 1.665 eV, against 1.776 eV in the run that relaxed the cell, which had rVV10 and other settings, and no Hubbard term. The gap is left as it is, with no hybrid's correction.

A series can swing between its points, so 40 further k-points beside the edges were calculated and kept out of the fit:

| k | V1 calculated | V1 fitted | C1 calculated | C1 fitted |
| --- | --- | --- | --- | --- |
| (−0.005, 0.171, 0.155) | 2.0842 | 2.0842 | 3.8004 | 3.8003 |
| (0.014, 0.14, 0.158) | 2.0851 | 2.0851 | 3.8013 | 3.8013 |
| (−0.035, 0.15, 0.199) | 2.0876 | 2.0875 | 3.8013 | 3.8012 |
| (0.028, 0.099, 0.226) | 2.0911 | 2.0910 | 3.8065 | 3.8065 |
| (−0.005, 0.338, 0.322) | 2.0782 | 2.0782 | 3.7989 | 3.7989 |
| (0.014, 0.307, 0.325) | 2.0781 | 2.0782 | 3.8000 | 3.8000 |
| (−0.035, 0.317, 0.365) | 2.0798 | 2.0798 | 3.7998 | 3.7998 |
| (0.028, 0.265, 0.392) | 2.0831 | 2.0830 | 3.8054 | 3.8053 |
| (−0.005, −0.495, 0.488) | 2.0756 | 2.0755 | 3.7983 | 3.7984 |
| (0.014, 0.474, 0.491) | 2.0757 | 2.0757 | 3.7985 | 3.7985 |
| (−0.035, 0.484, −0.468) | 2.0744 | 2.0744 | 3.7985 | 3.7985 |
| (0.028, 0.432, −0.441) | 2.0805 | 2.0803 | 3.8019 | 3.8018 |
| (0.12, −0.329, −0.345) | 2.0840 | 2.0839 | 3.7987 | 3.7987 |
| (0.139, −0.359, −0.342) | 2.0861 | 2.0860 | 3.7990 | 3.7990 |
| (0.09, −0.35, −0.302) | 2.0853 | 2.0852 | 3.7987 | 3.7987 |
| (0.153, −0.401, −0.274) | 2.0937 | 2.0936 | 3.8016 | 3.8016 |
| (0.12, −0.162, −0.178) | 2.0891 | 2.0891 | 3.7998 | 3.7997 |
| (0.139, −0.193, −0.175) | 2.0886 | 2.0886 | 3.7994 | 3.7994 |
| (0.09, −0.183, −0.135) | 2.0880 | 2.0880 | 3.7999 | 3.7998 |
| (0.153, −0.235, −0.108) | 2.0903 | 2.0903 | 3.8014 | 3.8014 |
| (0.245, 0.005, 0.488) | 2.1209 | 2.1210 | 3.8200 | 3.8200 |
| (0.264, −0.026, 0.491) | 2.1214 | 2.1214 | 3.8180 | 3.8180 |
| (0.215, −0.016, −0.468) | 2.1176 | 2.1176 | 3.8189 | 3.8189 |
| (0.278, −0.068, −0.441) | 2.1175 | 2.1174 | 3.8127 | 3.8127 |
| (0.37, 0.005, 0.488) | 2.1296 | 2.1295 | 3.8157 | 3.8158 |
| (0.389, −0.026, 0.491) | 2.1298 | 2.1298 | 3.8144 | 3.8144 |
| (0.34, −0.016, −0.468) | 2.1271 | 2.1271 | 3.8148 | 3.8148 |
| (0.403, −0.068, −0.441) | 2.1243 | 2.1243 | 3.8113 | 3.8113 |
| (0.37, 0.171, −0.345) | 2.1251 | 2.1251 | 3.8155 | 3.8155 |
| (0.389, 0.14, −0.342) | 2.1256 | 2.1256 | 3.8142 | 3.8142 |
| (0.34, 0.15, −0.302) | 2.1213 | 2.1214 | 3.8141 | 3.8141 |
| (0.403, 0.099, −0.274) | 2.1155 | 2.1156 | 3.8100 | 3.8100 |
| (0.495, 0.005, 0.488) | 2.1327 | 2.1328 | 3.8136 | 3.8137 |
| (−0.486, −0.026, 0.491) | 2.1327 | 2.1327 | 3.8137 | 3.8138 |
| (0.465, −0.016, −0.468) | 2.1316 | 2.1316 | 3.8133 | 3.8133 |
| (−0.472, −0.068, −0.441) | 2.1262 | 2.1263 | 3.8134 | 3.8135 |
| (0.495, 0.171, −0.345) | 2.1234 | 2.1234 | 3.8123 | 3.8123 |
| (−0.486, 0.14, −0.342) | 2.1237 | 2.1237 | 3.8120 | 3.8120 |
| (0.465, 0.15, −0.302) | 2.1206 | 2.1207 | 3.8115 | 3.8115 |
| (−0.472, 0.099, −0.274) | 2.1139 | 2.1140 | 3.8100 | 3.8100 |

Over all the bands, weighted by how near each level is to its edge, the root mean square miss is 0.1 meV. The series doesn't overshoot the calculated edges.

### Valleys and band edges

A valley is a minimum of a band's distance from the gap. Minima with a barrier of under 15 meV between them count as one valley, which is placed at a point of symmetry if it holds one, and its depth is that of its lowest point. These lie within 0.3 eV of their edge. Copies are those that symmetry makes, less any that are joined in that way, and more copies or bands hold more carriers at the same energy. Each band here holds one electron to a cell, since the two spins are counted apart.

| Carriers | k | Depth (eV) | Copies | Bands |
| --- | --- | --- | --- | --- |
| holes | (0.5, 0, 0.5) | 0.000 | 1 | 2 |
| holes | (0, 0, 0) | 0.188 | 1 | 2 |
| electrons | (0, 0.5, 0.5) | 0.000 | 1 | 1 |

The highest valence band is 0.08 eV wide among the calculated points, and the lowest conduction band 0.03 eV.

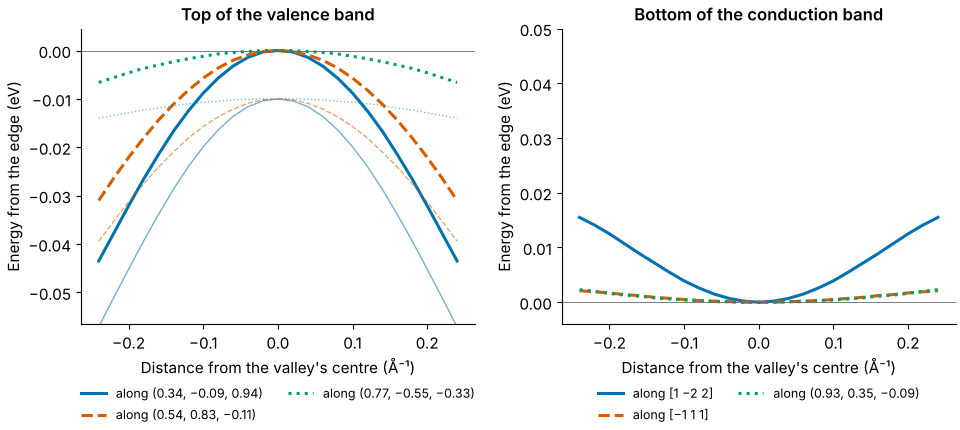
The interpolated bands of MnAg2B12O21 (S11) near each edge, in r²SCAN+U, along the three principal axes of that side's conductivity. Thick lines are the band at the edge, and thin ones any of the next three that come into view. The two panels have their own scales.

The band at the holes' edge, in eV from that edge, through k = (0.5, 0, 0.5):

| Distance (Å⁻¹) | Along (0.34, −0.09, 0.94) | Along (0.54, 0.83, −0.11) | Along (0.77, −0.55, −0.33) |
| --- | --- | --- | --- |
| −0.24 | −0.0435 | −0.0310 | −0.0066 |
| −0.22 | −0.0378 | −0.0264 | −0.0056 |
| −0.20 | −0.0321 | −0.0221 | −0.0046 |
| −0.18 | −0.0266 | −0.0181 | −0.0037 |
| −0.16 | −0.0215 | −0.0144 | −0.0030 |
| −0.14 | −0.0167 | −0.0111 | −0.0023 |
| −0.12 | −0.0125 | −0.0082 | −0.0017 |
| −0.10 | −0.0088 | −0.0057 | −0.0012 |
| −0.08 | −0.0057 | −0.0036 | −0.0007 |
| −0.06 | −0.0032 | −0.0020 | −0.0004 |
| −0.04 | −0.0014 | −0.0009 | −0.0002 |
| −0.02 | −0.0003 | −0.0002 | 0.0000 |
| 0.00 | 0.0000 | 0.0000 | 0.0000 |
| 0.02 | −0.0003 | −0.0002 | 0.0000 |
| 0.04 | −0.0014 | −0.0009 | −0.0002 |
| 0.06 | −0.0032 | −0.0020 | −0.0004 |
| 0.08 | −0.0057 | −0.0036 | −0.0007 |
| 0.10 | −0.0088 | −0.0057 | −0.0012 |
| 0.12 | −0.0125 | −0.0082 | −0.0017 |
| 0.14 | −0.0167 | −0.0111 | −0.0023 |
| 0.16 | −0.0215 | −0.0144 | −0.0030 |
| 0.18 | −0.0266 | −0.0181 | −0.0037 |
| 0.20 | −0.0321 | −0.0221 | −0.0046 |
| 0.22 | −0.0378 | −0.0264 | −0.0056 |
| 0.24 | −0.0435 | −0.0310 | −0.0066 |

Its rise is its mean move away from the gap at ±0.04 Å⁻¹, and a parabola has m/mₑ = 3.81 eV Å² × k² over that rise. These masses are the fitted series' at this one point, and the next section's average over all the warm carriers.

| Along | Rise (meV) | Mass (mₑ) |
| --- | --- | --- |
| (0.34, −0.09, 0.94) | 1.40 | 4.4 |
| (0.54, 0.83, −0.11) | 0.90 | 6.8 |
| (0.77, −0.55, −0.33) | 0.20 | flat |

The band at the electrons' edge, in eV from that edge, through k = (0, 0.5, 0.5):

| Distance (Å⁻¹) | Along [1 −2 2] | Along [−1 1 1] | Along (0.93, 0.35, −0.09) |
| --- | --- | --- | --- |
| −0.24 | 0.0155 | 0.0021 | 0.0023 |
| −0.22 | 0.0141 | 0.0019 | 0.0020 |
| −0.20 | 0.0125 | 0.0017 | 0.0016 |
| −0.18 | 0.0107 | 0.0014 | 0.0013 |
| −0.16 | 0.0089 | 0.0012 | 0.0011 |
| −0.14 | 0.0072 | 0.0009 | 0.0008 |
| −0.12 | 0.0055 | 0.0007 | 0.0006 |
| −0.10 | 0.0039 | 0.0005 | 0.0004 |
| −0.08 | 0.0026 | 0.0003 | 0.0003 |
| −0.06 | 0.0015 | 0.0002 | 0.0001 |
| −0.04 | 0.0007 | 0.0001 | 0.0001 |
| −0.02 | 0.0002 | 0.0000 | 0.0000 |
| 0.00 | 0.0000 | 0.0000 | 0.0000 |
| 0.02 | 0.0002 | 0.0000 | 0.0000 |
| 0.04 | 0.0007 | 0.0001 | 0.0001 |
| 0.06 | 0.0015 | 0.0002 | 0.0001 |
| 0.08 | 0.0026 | 0.0003 | 0.0003 |
| 0.10 | 0.0039 | 0.0005 | 0.0004 |
| 0.12 | 0.0055 | 0.0007 | 0.0006 |
| 0.14 | 0.0072 | 0.0009 | 0.0008 |
| 0.16 | 0.0089 | 0.0012 | 0.0011 |
| 0.18 | 0.0107 | 0.0014 | 0.0013 |
| 0.20 | 0.0125 | 0.0017 | 0.0016 |
| 0.22 | 0.0141 | 0.0019 | 0.0020 |
| 0.24 | 0.0155 | 0.0021 | 0.0023 |

Its rises and masses are found in the same way.

| Along | Rise (meV) | Mass (mₑ) |
| --- | --- | --- |
| [1 −2 2] | 0.70 | 8.7 |
| [−1 1 1] | 0.10 | flat |
| (0.93, 0.35, −0.09) | 0.10 | flat |

### Effective masses

The mass that counts for conduction averages over every valley and band that the carriers occupy. With one time τ between collisions, σ = ne²τ/m, so the calculated σ/τ and n give the tensor 1/m without any knowledge of τ.

For holes at 300 K, BoltzTraP2 returned these densities and conductivities, with σ/τ in 10¹⁶ S/(m s):

| Fermi level into the band (eV) | Holes per cm³ | xx | xy | xz | yy | yz | zz |
| --- | --- | --- | --- | --- | --- | --- | --- |
| −0.300 | 1.01×10¹⁶ | 0.0007 | 0.0003 | 0.0006 | 0.0008 | −0.0002 | 0.0019 |
| −0.280 | 2.18×10¹⁶ | 0.0015 | 0.0007 | 0.0012 | 0.0018 | −0.0005 | 0.0042 |
| −0.260 | 4.73×10¹⁶ | 0.0033 | 0.0015 | 0.0026 | 0.0040 | −0.0011 | 0.0091 |
| −0.240 | 1.03×10¹⁷ | 0.0072 | 0.0033 | 0.0056 | 0.0086 | −0.0025 | 0.0197 |
| −0.220 | 2.22×10¹⁷ | 0.0157 | 0.0072 | 0.0121 | 0.0187 | −0.0054 | 0.0427 |
| −0.200 | 4.82×10¹⁷ | 0.0340 | 0.0157 | 0.0263 | 0.0405 | −0.0117 | 0.0926 |
| −0.180 | 1.04×10¹⁸ | 0.0736 | 0.0340 | 0.0571 | 0.0877 | −0.0253 | 0.2007 |
| −0.160 | 2.26×10¹⁸ | 0.1594 | 0.0738 | 0.1236 | 0.1900 | −0.0549 | 0.4349 |
| −0.140 | 4.90×10¹⁸ | 0.3452 | 0.1597 | 0.2677 | 0.4112 | −0.1188 | 0.9414 |
| −0.120 | 1.06×10¹⁹ | 0.7463 | 0.3452 | 0.5788 | 0.8886 | −0.2567 | 2.0350 |
| −0.100 | 2.29×10¹⁹ | 1.6090 | 0.7437 | 1.2479 | 1.9136 | −0.5525 | 4.3847 |
| −0.080 | 4.93×10¹⁹ | 3.4473 | 1.5918 | 2.6742 | 4.0902 | −1.1794 | 9.3825 |

Between those rows, the 1.0×10¹⁷ holes per cm³ of a net doping of 10¹⁷ have this σ/τ, in the same unit:

```
    0.007045     0.003259     0.005463
    0.003259     0.008396    -0.002426
    0.005463    -0.002426     0.019219
```

Dividing by ne²/mₑ = 0.2818, also in that unit, gives 1/m in 1/mₑ:

```
    0.02500     0.01157     0.01939
    0.01157     0.02979    -0.00861
    0.01939    -0.00861     0.06820
```

Its principal masses are 13 along (0.34, −0.09, 0.94), 26 along (0.54, 0.83, −0.11) and over 30 along (0.77, −0.55, −0.33). The conductivity mass of grains side by side is their harmonic mean, 24.4 mₑ. The Fermi level lies 0.241 eV from the edge, inside the gap, where one parabolic band of free electrons would hold 2.27×10¹⁵ per cm³. The density-of-states mass is therefore (1.00×10¹⁷/2.27×10¹⁵)^(2/3) = 12.5 mₑ.

With four different tenths of the k-points left out of the fit, though never the two at the edges, the conductivity mass is 24.38, 24.37, 24.41 and 24.43. Its largest change, 0.035 mₑ, is taken as the error from the sampling.

For electrons at 300 K, BoltzTraP2 returned these densities and conductivities, with σ/τ in 10¹⁶ S/(m s):

| Fermi level into the band (eV) | Electrons per cm³ | xx | xy | xz | yy | yz | zz |
| --- | --- | --- | --- | --- | --- | --- | --- |
| −0.305 | 1.35×10¹⁶ | 0.0001 | −0.0001 | 0.0001 | 0.0002 | −0.0001 | 0.0003 |
| −0.285 | 2.93×10¹⁶ | 0.0001 | −0.0001 | 0.0002 | 0.0004 | −0.0003 | 0.0006 |
| −0.265 | 6.36×10¹⁶ | 0.0003 | −0.0003 | 0.0004 | 0.0008 | −0.0006 | 0.0014 |
| −0.245 | 1.38×10¹⁷ | 0.0007 | −0.0006 | 0.0008 | 0.0017 | −0.0014 | 0.0030 |
| −0.225 | 2.99×10¹⁷ | 0.0015 | −0.0013 | 0.0017 | 0.0036 | −0.0030 | 0.0066 |
| −0.205 | 6.47×10¹⁷ | 0.0032 | −0.0028 | 0.0036 | 0.0078 | −0.0065 | 0.0142 |
| −0.185 | 1.40×10¹⁸ | 0.0070 | −0.0062 | 0.0078 | 0.0170 | −0.0142 | 0.0308 |
| −0.165 | 3.04×10¹⁸ | 0.0152 | −0.0133 | 0.0168 | 0.0368 | −0.0307 | 0.0668 |
| −0.145 | 6.58×10¹⁸ | 0.0329 | −0.0288 | 0.0363 | 0.0796 | −0.0664 | 0.1444 |
| −0.125 | 1.42×10¹⁹ | 0.0708 | −0.0621 | 0.0783 | 0.1715 | −0.1431 | 0.3112 |
| −0.105 | 3.06×10¹⁹ | 0.1517 | −0.1330 | 0.1677 | 0.3672 | −0.3063 | 0.6663 |
| −0.085 | 6.54×10¹⁹ | 0.3205 | −0.2808 | 0.3543 | 0.7756 | −0.6463 | 1.4068 |

Between those rows, the 1.0×10¹⁷ electrons per cm³ of a net doping of 10¹⁷ have this σ/τ, in the same unit:

```
    0.000501    -0.000439     0.000554
   -0.000439     0.001212    -0.001012
    0.000554    -0.001012     0.002200
```

Dividing by ne²/mₑ = 0.2818, also in that unit, gives 1/m in 1/mₑ:

```
    0.00178    -0.00156     0.00196
   -0.00156     0.00430    -0.00359
    0.00196    -0.00359     0.00781
```

Its principal masses are over 30 along [1 −2 2], over 30 along [−1 1 1] and over 30 along (0.93, 0.35, −0.09). The conductivity mass of grains side by side is their harmonic mean, 216 mₑ, which says only that the band is flat and its carriers are localised. The Fermi level lies 0.254 eV from the edge, inside the gap, where one parabolic band of free electrons would hold 1.37×10¹⁵ per cm³. The density-of-states mass is therefore (1.00×10¹⁷/1.37×10¹⁵)^(2/3) = 17.5 mₑ.

With four different tenths of the k-points left out of the fit, though never the two at the edges, the conductivity mass is 216.3, 216.8, 216.1 and 216.1. Its largest change, 0.78 mₑ, is taken as the error from the sampling. BoltzTraP2's four fits and sums, for both carriers, took 22 s on 4 CPUs (AMD EPYC).

Hotter carriers reach further from the edge, where a band is no longer a parabola and other valleys begin:

| Carriers | T (K) | Lightest | Middle | Heaviest | Conductivity mass | Density-of-states mass |
| --- | --- | --- | --- | --- | --- | --- |
| holes | 300 | 13.2 | 25.9 | over 30 | 24.4 | 12.5 |
| holes | 600 | 24.8 | over 30 | over 30 | over 30 | 10.4 |
| holes | 900 | over 30 | over 30 | over 30 | over 30 | 8.64 |
| electrons | 300 | over 30 | over 30 | over 30 | over 30 | 17.5 |
| electrons | 600 | over 30 | over 30 | over 30 | over 30 | 9.83 |
| electrons | 900 | over 30 | over 30 | over 30 | over 30 | 6.84 |

### The undoped crystal

A band holds carriers as N = 2(m kT/2πħ²)^(3/2) levels at its edge would, with m the density-of-states mass above. Heat then excites nᵢ = √(N_c N_v) exp(−E_g/2kT) of each kind. The gap is 1.665 eV, as these bands have it, and is kept at its value for atoms at rest.

| T (K) | N_c (per cm³) | N_v (per cm³) | E_g/2kT | nᵢ (per cm³) | Fermi level above the valence top (eV) |
| --- | --- | --- | --- | --- | --- |
| 300 | 1.83×10²¹ | 1.10×10²¹ | 32.21 | 1.46×10⁷ | 0.826 |
| 600 | 2.19×10²¹ | 2.37×10²¹ | 16.11 | 2.31×10¹⁴ | 0.835 |
| 900 | 2.33×10²¹ | 3.31×10²¹ | 10.74 | 6.04×10¹⁶ | 0.846 |

### Limits

A mass's error bar is its largest change when a tenth of the k-points is left out of the fit. That covers the sampling alone, and not the functional or the model. Spin–orbit coupling is left out of S11, though heavy elements make up much of a band edge in the run that relaxed the cell, so that side's mass is uncertain. Any open shell's filling is the one in which the run settled, and wasn't compared with others. No Boltzmann mobility is given. Moments that heat has disordered would scatter the carriers and change their bands, which this calculation leaves out. Whether the crystal can be doped is a question for its defects.

## Thermoelectric transport in MnAg2B12O21 (S11)

The bands are VASP's, in r²SCAN, with a Hubbard U where the polymorph has one.

The values are those of state S11, which stands for the polymorph. The bands, and any rates of scattering, are those of the calculation of the carriers.

### From the bands alone

The Seebeck coefficient S is the mean entropy that a carrier takes with it, over its charge. It depends on how the time between collisions changes with energy, and not on its size, so with few carriers, all of one kind, the bands nearly settle it. Rigid bands are filled to each doping. Two simple models show how much it hangs on the scattering: one time for all carriers, and a rate in proportion to the density of states, as sound waves give. σ/τ is the conductivity for each second of that one time. A mean S is tr(σS)/tr σ, in which each direction counts by its conductivity, so off-diagonal terms can put it outside the three entries shown. The second model's rate can turn the sign of S, which is that model's doing and no prediction. Where heat excites about as many carriers as the doping gives, electrons and holes cancel in S, which then hangs on the gap and on the ratio of their times.

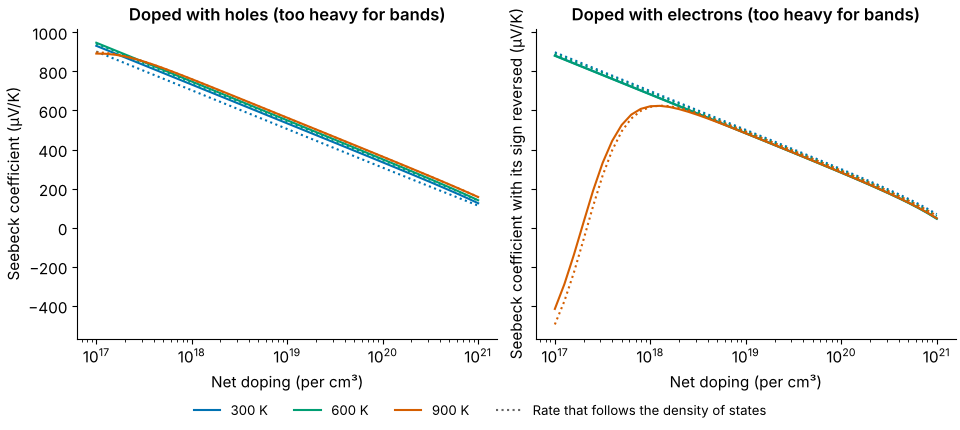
The Seebeck coefficient of MnAg2B12O21 (S11) from its bands alone, for grains side by side. Solid lines give every carrier the same time between collisions, and dotted ones a rate of scattering in proportion to the density of states. Where the carriers are too heavy for bands, the values are only formal.

With holes, which are too heavy for band transport, so that these are formal values, BoltzTraP2's sums give the following, with S in μV/K:

| T (K) | Net doping per cm³ | Fermi level into the band (eV) | S xx | S yy | S zz | Mean S | Mean S in the second model | σ/τ (S/(m s)) |
| --- | --- | --- | --- | --- | --- | --- | --- | --- |
| 300 | 10¹⁷ | −0.241 | +945 | +918 | +928 | +931 | +902 | 1.16×10¹⁴ |
| 300 | 3×10¹⁷ | −0.212 | +851 | +823 | +834 | +836 | +807 | 3.47×10¹⁴ |
| 300 | 10¹⁸ | −0.181 | +747 | +720 | +730 | +733 | +703 | 1.16×10¹⁵ |
| 300 | 3×10¹⁸ | −0.153 | +652 | +625 | +635 | +638 | +609 | 3.46×10¹⁵ |
| 300 | 10¹⁹ | −0.122 | +549 | +521 | +531 | +534 | +505 | 1.15×10¹⁶ |
| 300 | 3×10¹⁹ | −0.093 | +454 | +426 | +437 | +439 | +411 | 3.44×10¹⁶ |
| 300 | 10²⁰ | −0.061 | +349 | +322 | +332 | +335 | +307 | 1.13×10¹⁷ |
| 300 | 3×10²⁰ | −0.031 | +253 | +225 | +236 | +238 | +214 | 3.25×10¹⁷ |
| 300 | 10²¹ | +0.005 | +140 | +111 | +124 | +125 | +113 | 9.27×10¹⁷ |
| 600 | 10¹⁷ | −0.521 | +961 | +940 | +947 | +947 | +941 | 6.06×10¹³ |
| 600 | 3×10¹⁷ | −0.464 | +866 | +845 | +852 | +852 | +846 | 1.82×10¹⁴ |
| 600 | 10¹⁸ | −0.402 | +762 | +741 | +749 | +748 | +743 | 6.06×10¹⁴ |
| 600 | 3×10¹⁸ | −0.345 | +667 | +647 | +654 | +654 | +648 | 1.82×10¹⁵ |
| 600 | 10¹⁹ | −0.283 | +564 | +543 | +550 | +550 | +544 | 6.05×10¹⁵ |
| 600 | 3×10¹⁹ | −0.226 | +469 | +448 | +455 | +455 | +449 | 1.81×10¹⁶ |
| 600 | 10²⁰ | −0.163 | +364 | +343 | +351 | +350 | +345 | 5.95×10¹⁶ |
| 600 | 3×10²⁰ | −0.104 | +268 | +246 | +254 | +253 | +249 | 1.72×10¹⁷ |
| 600 | 10²¹ | −0.034 | +157 | +134 | +142 | +141 | +139 | 5.00×10¹⁷ |
| 900 | 10¹⁷ | −0.788 | +901 | +841 | +905 | +891 | +898 | 5.30×10¹³ |
| 900 | 3×10¹⁷ | −0.719 | +869 | +842 | +857 | +854 | +854 | 1.26×10¹⁴ |
| 900 | 10¹⁸ | −0.628 | +776 | +757 | +762 | +760 | +759 | 4.04×10¹⁴ |
| 900 | 3×10¹⁸ | −0.543 | +683 | +664 | +668 | +667 | +665 | 1.21×10¹⁵ |
| 900 | 10¹⁹ | −0.450 | +579 | +560 | +564 | +563 | +562 | 4.02×10¹⁵ |
| 900 | 3×10¹⁹ | −0.364 | +484 | +466 | +469 | +468 | +467 | 1.20×10¹⁶ |
| 900 | 10²⁰ | −0.270 | +380 | +361 | +365 | +364 | +363 | 3.96×10¹⁶ |
| 900 | 3×10²⁰ | −0.182 | +284 | +265 | +269 | +267 | +266 | 1.15×10¹⁷ |
| 900 | 10²¹ | −0.079 | +176 | +155 | +159 | +157 | +157 | 3.39×10¹⁷ |

With four different tenths of the k-points left out of the fit, the mean S at 300 K and 10¹⁹ holes per cm³ is +533.8, +533.9, +533.8 and +533.8.

With electrons, which are too heavy for band transport, so that these are formal values, BoltzTraP2's sums give the following, with S in μV/K:

| T (K) | Net doping per cm³ | Fermi level into the band (eV) | S xx | S yy | S zz | Mean S | Mean S in the second model | σ/τ (S/(m s)) |
| --- | --- | --- | --- | --- | --- | --- | --- | --- |
| 300 | 10¹⁷ | −0.254 | −884 | −885 | −881 | −881 | −898 | 1.30×10¹³ |
| 300 | 3×10¹⁷ | −0.225 | −789 | −790 | −786 | −787 | −803 | 3.91×10¹³ |
| 300 | 10¹⁸ | −0.194 | −685 | −686 | −683 | −683 | −699 | 1.30×10¹⁴ |
| 300 | 3×10¹⁸ | −0.166 | −590 | −591 | −588 | −588 | −605 | 3.91×10¹⁴ |
| 300 | 10¹⁹ | −0.135 | −486 | −487 | −484 | −484 | −501 | 1.30×10¹⁵ |
| 300 | 3×10¹⁹ | −0.106 | −391 | −392 | −389 | −389 | −406 | 3.87×10¹⁵ |
| 300 | 10²⁰ | −0.074 | −285 | −286 | −283 | −283 | −300 | 1.26×10¹⁶ |
| 300 | 3×10²⁰ | −0.043 | −183 | −184 | −181 | −181 | −199 | 3.50×10¹⁶ |
| 300 | 10²¹ | −0.003 | −50 | −50 | −47 | −47 | −70 | 8.39×10¹⁶ |
| 600 | 10¹⁷ | −0.517 | −881 | −881 | −879 | −880 | −891 | 6.74×10¹² |
| 600 | 3×10¹⁷ | −0.460 | −787 | −787 | −785 | −785 | −796 | 2.02×10¹³ |
| 600 | 10¹⁸ | −0.398 | −683 | −683 | −681 | −681 | −693 | 6.73×10¹³ |
| 600 | 3×10¹⁸ | −0.341 | −588 | −588 | −586 | −587 | −598 | 2.02×10¹⁴ |
| 600 | 10¹⁹ | −0.278 | −484 | −484 | −482 | −483 | −494 | 6.71×10¹⁴ |
| 600 | 3×10¹⁹ | −0.221 | −389 | −389 | −387 | −387 | −399 | 2.00×10¹⁵ |
| 600 | 10²⁰ | −0.158 | −283 | −283 | −281 | −281 | −293 | 6.49×10¹⁵ |
| 600 | 3×10²⁰ | −0.096 | −181 | −181 | −179 | −180 | −191 | 1.80×10¹⁶ |
| 600 | 10²¹ | −0.016 | −48 | −47 | −45 | −46 | −59 | 4.28×10¹⁶ |
| 900 | 10¹⁷ | −0.761 | +530 | +189 | +521 | +416 | +495 | 1.73×10¹³ |
| 900 | 3×10¹⁷ | −0.692 | −7 | −319 | −208 | −301 | −232 | 1.89×10¹³ |
| 900 | 10¹⁸ | −0.601 | −544 | −602 | −602 | −622 | −618 | 4.71×10¹³ |
| 900 | 3×10¹⁸ | −0.516 | −582 | −579 | −577 | −581 | −589 | 1.37×10¹⁴ |
| 900 | 10¹⁹ | −0.422 | −495 | −484 | −481 | −483 | −492 | 4.53×10¹⁴ |
| 900 | 3×10¹⁹ | −0.337 | −401 | −389 | −387 | −388 | −398 | 1.35×10¹⁵ |
| 900 | 10²⁰ | −0.241 | −296 | −283 | −281 | −282 | −292 | 4.38×10¹⁵ |
| 900 | 3×10²⁰ | −0.150 | −197 | −182 | −179 | −181 | −191 | 1.21×10¹⁶ |
| 900 | 10²¹ | −0.029 | −79 | −49 | −45 | −48 | −61 | 2.88×10¹⁶ |

With four different tenths of the k-points left out of the fit, the mean S at 300 K and 10¹⁹ electrons per cm³ is −484.2, −484.2, −484.2 and −484.2.

### Limits

The error bar on a Seebeck coefficient from the bands alone is its largest change when a tenth of the k-points is left out of the fit. That covers the sampling alone, and not the functional or the model. Spin–orbit coupling is left out of S11, though heavy elements make up much of a band edge in the run that relaxed the cell, so that side's mass is uncertain. U − J is 1.6 eV on Mn d, as fixed by matching HSE06's moment in this compound. The moments were started parallel, which needn't be the lowest order, and the cell ended with 3.0 μB. That state is kept at every temperature. That parts the two spins' edges by 10 meV for holes and 884 meV for electrons. Once heat disorders the moments both spins would count alike, which can double a band's effective density of states and add up to (k/e) ln 2 to the size of its Seebeck coefficient. Any open shell's filling is the one in which the run settled, and wasn't compared with others. No power factor is given. Moments that heat has disordered would scatter the carriers and change their bands, which this calculation leaves out. The holes are so heavy that they may hop, and the Seebeck coefficient of a band then doesn't apply. The electrons are so heavy that they may hop, and the Seebeck coefficient of a band then doesn't apply. The bands are taken as rigid, and as they are at 0 K. Whether the crystal can be doped so far, or survives these temperatures, isn't decided here.

## Molecular dynamics of MnAg2B12O21, polymorph S11

Classical molecular dynamics in a learned interatomic potential, by velocity Verlet with stochastic rescaling of the velocities and of the cell, which sample the constant-temperature, constant-pressure ensemble. It asks whether the structure survives heat, where it melts, and how its atoms move. The nuclei are classical, which overstates the heat capacity and the expansion of light or stiffly bound atoms near room temperature, and understates their motion. The potential has no explicit electrons or spins. The runs last tens of picoseconds in small boxes, so surviving them shows that nothing happens quickly, and says nothing of slow decomposition.

### The box

Relaxed again in the learned potential, the cell has 36 atoms, with a = 6.286, b = 8.049 and c = 8.385 Å, α = 68.0°, β = 79.6° and γ = 83.0°. Its volume is 10.726 Å³ per atom, 2.3% more than in r²SCAN+rVV10. This is the smallest cell with its shortest edges, and all directions below refer to it.

| Atom | Element | x | y | z |
| --- | --- | --- | --- | --- |
| 1 | B | 0.1256 | 0.7663 | 0.5839 |
| 2 | B | 0.6487 | 0.0979 | 0.2807 |
| 3 | B | 0.2665 | 0.7065 | 0.1121 |
| 4 | B | 0.1743 | 0.3989 | 0.3676 |
| 5 | B | 0.8311 | 0.5929 | 0.6149 |
| 6 | B | 0.6536 | 0.3278 | 0.8526 |
| 7 | B | 0.8804 | 0.2123 | 0.4299 |
| 8 | B | 0.3622 | 0.7699 | 0.7990 |
| 9 | B | 0.5986 | 0.8626 | 0.9381 |
| 10 | B | 0.1075 | 0.1631 | 0.6472 |
| 11 | B | 0.3565 | 0.1670 | 0.0770 |
| 12 | B | 0.9578 | 0.8200 | 0.3241 |
| 13 | O | 0.9817 | 0.6359 | 0.6903 |
| 14 | O | 0.8314 | 0.2625 | 0.9319 |
| 15 | O | 0.2457 | 0.6752 | 0.9553 |
| 16 | O | 0.9974 | 0.3568 | 0.3163 |
| 17 | O | 0.7811 | 0.9391 | 0.9263 |
| 18 | O | 0.1482 | 0.1305 | 0.1023 |
| 19 | O | 0.1604 | 0.0733 | 0.8078 |
| 20 | O | 0.7919 | 0.9672 | 0.2434 |
| 21 | O | 0.6989 | 0.1812 | 0.3819 |
| 22 | O | 0.2999 | 0.7959 | 0.6425 |
| 23 | O | 0.2956 | 0.5363 | 0.2610 |
| 24 | O | 0.6706 | 0.4788 | 0.7021 |
| 25 | O | 0.9341 | 0.1209 | 0.5910 |
| 26 | O | 0.5549 | 0.8363 | 0.7925 |
| 27 | O | 0.4548 | 0.2614 | 0.9103 |
| 28 | O | 0.8381 | 0.6633 | 0.4383 |
| 29 | O | 0.2265 | 0.3052 | 0.5309 |
| 30 | O | 0.4527 | 0.8071 | 0.0884 |
| 31 | O | 0.4582 | 0.1446 | 0.2181 |
| 32 | O | 0.1011 | 0.8589 | 0.4165 |
| 33 | O | 0.0626 | 0.7997 | 0.1589 |
| 34 | Mn | 0.9656 | 0.0344 | 0.0067 |
| 35 | Ag | 0.5705 | 0.5828 | 0.3617 |
| 36 | Ag | 0.0209 | 0.4561 | 0.9950 |

It was repeated 2×2×2 times, which gives 288 atoms and a box 12.3 Å wide at its narrowest. The time step was 2 fs, set by the lightest atom.

### Heating until it flows

Three independent runs began at 100 K and were heated at 20 K/ps at zero pressure, with the cell free to change size and shape. The first run's table has every element. Each row is a mean over 2 ps. An element's order is the projection of its 20 strongest Bragg amplitudes on those of the crystal at rest, Re Σ F(hkl) F₀(hkl)* / Σ |F₀(hkl)|². Vibration lowers it gently, and melting takes it to 0. Its move is the mean squared shift, in Å², of its atoms' mean positions since two rows before. The order counts as lost from where its mean over the atoms stays under 0.25, which sliding layers or turning groups can bring about too. The box flows from where every element's move stays over 1.5 Å².

| T (K) | Enthalpy (meV/atom) | V (Å³/atom) | B order | O order | Mn order | Ag order | Mean order | B move | O move | Mn move | Ag move |
| --- | --- | --- | --- | --- | --- | --- | --- | --- | --- | --- | --- |
| 120 | 0.0 | 10.730 | 0.99 | 0.98 | 1.00 | 0.98 | 0.99 | 0.00 | 0.00 | 0.00 | 0.00 |
| 160 | 9.6 | 10.721 | 0.99 | 0.98 | 1.00 | 0.97 | 0.98 | 0.00 | 0.00 | 0.00 | 0.00 |
| 200 | 20.7 | 10.862 | 0.99 | 0.97 | 1.00 | 0.96 | 0.98 | 0.00 | 0.00 | 0.00 | 0.01 |
| 240 | 32.4 | 10.882 | 0.98 | 0.96 | 1.00 | 0.95 | 0.97 | 0.00 | 0.00 | 0.00 | 0.01 |
| 280 | 41.2 | 10.808 | 0.98 | 0.96 | 1.00 | 0.94 | 0.97 | 0.00 | 0.00 | 0.00 | 0.02 |
| 320 | 50.6 | 10.813 | 0.98 | 0.97 | 1.00 | 0.93 | 0.97 | 0.00 | 0.00 | 0.00 | 0.01 |
| 360 | 64.2 | 10.810 | 0.98 | 0.96 | 0.99 | 0.91 | 0.96 | 0.00 | 0.00 | 0.00 | 0.03 |
| 400 | 73.4 | 10.823 | 0.97 | 0.95 | 0.99 | 0.89 | 0.95 | 0.00 | 0.00 | 0.00 | 0.01 |
| 440 | 82.4 | 10.862 | 0.96 | 0.94 | 0.99 | 0.85 | 0.94 | 0.00 | 0.00 | 0.00 | 0.03 |
| 480 | 96.4 | 10.732 | 0.96 | 0.92 | 0.99 | 0.86 | 0.94 | 0.00 | 0.00 | 0.00 | 0.03 |
| 520 | 106.1 | 10.821 | 0.95 | 0.91 | 0.98 | 0.84 | 0.92 | 0.00 | 0.00 | 0.00 | 0.06 |
| 560 | 114.9 | 10.917 | 0.96 | 0.91 | 0.99 | 0.83 | 0.93 | 0.00 | 0.00 | 0.00 | 0.03 |
| 600 | 121.7 | 10.991 | 0.95 | 0.90 | 0.99 | 0.86 | 0.92 | 0.00 | 0.00 | 0.00 | 0.05 |
| 640 | 138.0 | 11.006 | 0.95 | 0.90 | 0.99 | 0.81 | 0.91 | 0.00 | 0.00 | 0.00 | 0.04 |
| 680 | 149.2 | 11.055 | 0.94 | 0.88 | 0.98 | 0.78 | 0.89 | 0.00 | 0.01 | 0.01 | 0.06 |
| 720 | 153.9 | 11.059 | 0.93 | 0.87 | 0.98 | 0.81 | 0.89 | 0.00 | 0.01 | 0.00 | 0.05 |
| 760 | 177.5 | 11.144 | 0.92 | 0.85 | 0.98 | 0.79 | 0.87 | 0.01 | 0.01 | 0.01 | 0.08 |
| 800 | 175.8 | 11.203 | 0.93 | 0.86 | 0.99 | 0.77 | 0.88 | 0.00 | 0.01 | 0.00 | 0.13 |
| 840 | 193.0 | 11.125 | 0.93 | 0.84 | 0.98 | 0.81 | 0.87 | 0.01 | 0.01 | 0.01 | 0.12 |
| 880 | 204.4 | 11.322 | 0.92 | 0.85 | 0.98 | 0.77 | 0.87 | 0.00 | 0.00 | 0.00 | 0.06 |
| 920 | 217.2 | 11.354 | 0.91 | 0.84 | 0.98 | 0.80 | 0.86 | 0.01 | 0.01 | 0.01 | 0.04 |
| 960 | 231.1 | 11.335 | 0.90 | 0.81 | 0.98 | 0.73 | 0.84 | 0.01 | 0.01 | 0.00 | 0.15 |
| 1000 | 241.4 | 11.387 | 0.91 | 0.83 | 0.98 | 0.76 | 0.86 | 0.01 | 0.01 | 0.01 | 0.09 |
| 1040 | 251.1 | 11.350 | 0.90 | 0.82 | 0.98 | 0.75 | 0.85 | 0.01 | 0.02 | 0.01 | 0.12 |
| 1080 | 260.4 | 11.325 | 0.90 | 0.83 | 0.98 | 0.70 | 0.85 | 0.01 | 0.01 | 0.00 | 0.15 |
| 1120 | 271.9 | 11.347 | 0.89 | 0.80 | 0.98 | 0.67 | 0.83 | 0.01 | 0.01 | 0.01 | 0.15 |
| 1160 | 275.1 | 11.175 | 0.90 | 0.80 | 0.98 | 0.71 | 0.83 | 0.02 | 0.02 | 0.01 | 0.28 |
| 1200 | 296.9 | 11.160 | 0.89 | 0.78 | 0.97 | 0.73 | 0.82 | 0.05 | 0.06 | 0.06 | 0.33 |
| 1240 | 302.0 | 11.321 | 0.86 | 0.74 | 0.96 | 0.64 | 0.78 | 0.07 | 0.11 | 0.06 | 0.52 |
| 1280 | 316.9 | 11.536 | 0.84 | 0.72 | 0.96 | 0.64 | 0.76 | 0.07 | 0.10 | 0.08 | 0.47 |
| 1320 | 326.6 | 11.457 | 0.88 | 0.76 | 0.97 | 0.69 | 0.80 | 0.07 | 0.12 | 0.07 | 0.54 |
| 1360 | 335.0 | 11.480 | 0.89 | 0.79 | 0.98 | 0.70 | 0.82 | 0.03 | 0.04 | 0.02 | 0.16 |
| 1400 | 342.8 | 11.415 | 0.87 | 0.77 | 0.97 | 0.70 | 0.80 | 0.02 | 0.02 | 0.01 | 0.35 |
| 1440 | 358.8 | 11.298 | 0.85 | 0.73 | 0.96 | 0.59 | 0.77 | 0.06 | 0.06 | 0.01 | 1.30 |
| 1480 | 376.3 | 11.719 | 0.81 | 0.68 | 0.94 | 0.43 | 0.72 | 0.16 | 0.16 | 0.07 | 3.66 |
| 1520 | 396.8 | 11.882 | 0.66 | 0.48 | 0.90 | 0.26 | 0.54 | 0.40 | 0.51 | 0.16 | 2.33 |
| 1560 | 421.3 | 12.141 | 0.62 | 0.42 | 0.85 | 0.28 | 0.49 | 0.32 | 0.57 | 0.27 | 2.68 |
| 1600 | 441.9 | 12.533 | 0.48 | 0.30 | 0.78 | 0.29 | 0.37 | 0.37 | 0.59 | 0.26 | 6.60 |
| 1640 | 447.4 | 12.313 | 0.51 | 0.28 | 0.75 | 0.23 | 0.37 | 0.59 | 0.80 | 0.61 | 10.41 |
| 1680 | 479.6 | 12.460 | 0.43 | 0.22 | 0.77 | 0.23 | 0.31 | 0.87 | 1.12 | 0.52 | 9.18 |
| 1720 | 471.7 | 12.572 | 0.31 | 0.11 | 0.70 | 0.10 | 0.19 | 0.59 | 0.92 | 0.96 | 8.65 |
| 1760 | 504.1 | 13.124 | 0.21 | 0.10 | 0.53 | 0.09 | 0.15 | 0.87 | 1.22 | 1.45 | 8.29 |
| 1800 | 524.7 | 13.351 | 0.17 | 0.08 | 0.34 | 0.05 | 0.12 | 1.52 | 2.01 | 1.62 | 12.63 |
| 1840 | 547.9 | 13.900 | 0.16 | 0.05 | 0.28 | -0.03 | 0.09 | 1.98 | 2.69 | 3.58 | 23.67 |
| 1880 | 553.3 | 14.199 | 0.11 | 0.02 | 0.37 | -0.03 | 0.06 | 2.22 | 2.92 | 4.01 | 16.34 |
| 1920 | 577.0 | 14.493 | 0.06 | 0.02 | 0.22 | 0.00 | 0.04 | 2.32 | 3.09 | 4.86 | 21.80 |
| 1960 | 607.4 | 14.906 | 0.06 | 0.00 | 0.06 | -0.05 | 0.02 | 2.56 | 3.28 | 4.23 | 22.86 |
| 2000 | 601.9 | 15.192 | 0.05 | 0.02 | -0.04 | 0.02 | 0.03 | 4.48 | 5.32 | 6.49 | 21.04 |
| 2040 | 606.4 | 15.862 | 0.01 | 0.01 | -0.07 | 0.02 | 0.01 | 3.72 | 4.89 | 6.80 | 21.34 |
| 2080 | 643.1 | 16.517 | 0.03 | 0.00 | -0.05 | 0.00 | 0.01 | 2.31 | 3.39 | 4.04 | 29.27 |

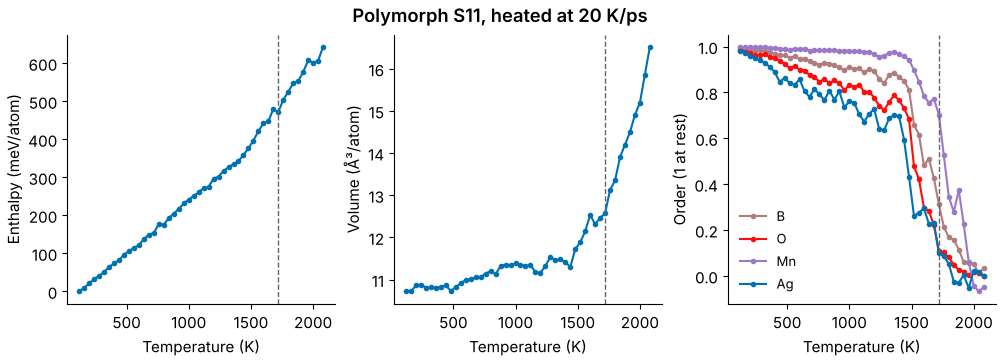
The enthalpy (from the first point), volume and each element's order as polymorph S11 is heated at 20 K/ps in the learned potential. The dashed line, at 1720 K, is where the order's mean over the atoms falls under 0.25 for good.

Heated at 20 K/ps, the crystal lost its order at about 1720 K, and all its atoms flowed from about 1800 K. A perfect crystal with no surface superheats at this rate, so it would melt below where it flowed.

Another run, with the order's mean over the atoms, and the least move among the elements:

| T (K) | Enthalpy (meV/atom) | V (Å³/atom) | Mean order | Move |
| --- | --- | --- | --- | --- |
| 120 | 0.0 | 10.725 | 0.99 | 0.00 |
| 160 | 9.5 | 10.771 | 0.98 | 0.00 |
| 200 | 22.8 | 10.834 | 0.98 | 0.00 |
| 240 | 29.7 | 10.803 | 0.97 | 0.00 |
| 280 | 42.3 | 10.790 | 0.96 | 0.00 |
| 320 | 51.2 | 10.831 | 0.96 | 0.00 |
| 360 | 62.3 | 10.940 | 0.95 | 0.00 |
| 400 | 71.0 | 10.941 | 0.94 | 0.00 |
| 440 | 88.2 | 10.885 | 0.93 | 0.00 |
| 480 | 94.4 | 10.909 | 0.94 | 0.00 |
| 520 | 106.7 | 10.744 | 0.93 | 0.00 |
| 560 | 115.4 | 10.860 | 0.92 | 0.00 |
| 600 | 129.6 | 10.810 | 0.92 | 0.00 |
| 640 | 141.1 | 10.933 | 0.92 | 0.00 |
| 680 | 146.8 | 11.111 | 0.89 | 0.00 |
| 720 | 157.3 | 11.051 | 0.88 | 0.00 |
| 760 | 164.8 | 11.194 | 0.89 | 0.00 |
| 800 | 180.0 | 11.175 | 0.89 | 0.00 |
| 840 | 196.8 | 11.271 | 0.87 | 0.00 |
| 880 | 194.1 | 11.148 | 0.87 | 0.00 |
| 920 | 212.4 | 11.168 | 0.87 | 0.00 |
| 960 | 220.6 | 11.269 | 0.87 | 0.01 |
| 1000 | 227.0 | 11.104 | 0.87 | 0.00 |
| 1040 | 243.3 | 11.171 | 0.87 | 0.00 |
| 1080 | 255.1 | 11.249 | 0.86 | 0.00 |
| 1120 | 274.5 | 11.277 | 0.82 | 0.04 |
| 1160 | 280.6 | 11.231 | 0.82 | 0.05 |
| 1200 | 307.6 | 11.470 | 0.79 | 0.02 |
| 1240 | 305.9 | 11.620 | 0.75 | 0.06 |
| 1280 | 325.3 | 11.563 | 0.71 | 0.07 |
| 1320 | 342.3 | 11.792 | 0.69 | 0.04 |
| 1360 | 361.7 | 11.892 | 0.63 | 0.10 |
| 1400 | 377.1 | 12.229 | 0.62 | 0.14 |
| 1440 | 369.1 | 11.837 | 0.61 | 0.14 |
| 1480 | 384.3 | 12.353 | 0.56 | 0.11 |
| 1520 | 424.8 | 12.649 | 0.40 | 0.22 |
| 1560 | 438.3 | 12.880 | 0.31 | 0.40 |
| 1600 | 459.2 | 13.324 | 0.27 | 0.53 |
| 1640 | 466.7 | 13.451 | 0.19 | 0.96 |
| 1680 | 468.5 | 13.659 | 0.12 | 1.29 |
| 1720 | 497.9 | 13.932 | 0.08 | 1.77 |
| 1760 | 506.1 | 14.434 | 0.05 | 1.07 |
| 1800 | 519.3 | 14.621 | 0.07 | 1.31 |
| 1840 | 519.7 | 14.420 | 0.04 | 2.66 |
| 1880 | 545.7 | 14.882 | 0.01 | 1.34 |
| 1920 | 545.8 | 15.235 | 0.00 | 1.43 |
| 1960 | 582.2 | 15.509 | 0.01 | 1.82 |
| 2000 | 601.7 | 15.737 | 0.00 | 3.22 |
| 2040 | 613.7 | 15.502 | 0.00 | 2.35 |
| 2080 | 593.6 | 15.088 | 0.00 | 2.45 |
| 2120 | 628.0 | 15.490 | 0.02 | 1.98 |

Another run, with the order's mean over the atoms, and the least move among the elements:

| T (K) | Enthalpy (meV/atom) | V (Å³/atom) | Mean order | Move |
| --- | --- | --- | --- | --- |
| 120 | 0.0 | 10.763 | 0.98 | 0.00 |
| 160 | 10.0 | 10.798 | 0.98 | 0.00 |
| 200 | 21.1 | 10.808 | 0.96 | 0.00 |
| 240 | 31.0 | 10.789 | 0.96 | 0.00 |
| 280 | 42.8 | 10.840 | 0.96 | 0.00 |
| 320 | 52.7 | 10.883 | 0.96 | 0.00 |
| 360 | 62.8 | 10.950 | 0.94 | 0.00 |
| 400 | 76.5 | 10.982 | 0.93 | 0.00 |
| 440 | 83.7 | 10.922 | 0.93 | 0.00 |
| 480 | 93.0 | 10.993 | 0.93 | 0.00 |
| 520 | 105.7 | 11.123 | 0.91 | 0.00 |
| 560 | 120.0 | 11.153 | 0.91 | 0.00 |
| 600 | 122.7 | 11.123 | 0.91 | 0.00 |
| 640 | 132.4 | 11.028 | 0.91 | 0.00 |
| 680 | 147.1 | 11.177 | 0.91 | 0.00 |
| 720 | 165.6 | 11.120 | 0.89 | 0.00 |
| 760 | 173.0 | 11.230 | 0.88 | 0.01 |
| 800 | 181.9 | 11.191 | 0.87 | 0.00 |
| 840 | 192.3 | 11.115 | 0.89 | 0.00 |
| 880 | 201.5 | 11.099 | 0.88 | 0.00 |
| 920 | 219.8 | 11.158 | 0.89 | 0.00 |
| 960 | 235.7 | 11.230 | 0.87 | 0.00 |
| 1000 | 245.3 | 11.242 | 0.87 | 0.00 |
| 1040 | 254.0 | 11.297 | 0.86 | 0.00 |
| 1080 | 261.2 | 11.471 | 0.84 | 0.00 |
| 1120 | 269.4 | 11.585 | 0.80 | 0.01 |
| 1160 | 279.7 | 11.524 | 0.76 | 0.03 |
| 1200 | 305.2 | 11.349 | 0.74 | 0.02 |
| 1240 | 311.2 | 11.317 | 0.76 | 0.06 |
| 1280 | 325.0 | 11.314 | 0.74 | 0.06 |
| 1320 | 329.0 | 11.445 | 0.61 | 0.19 |
| 1360 | 361.0 | 11.927 | 0.54 | 0.16 |
| 1400 | 373.3 | 12.305 | 0.38 | 0.16 |
| 1440 | 373.3 | 12.305 | 0.31 | 0.27 |
| 1480 | 396.6 | 12.739 | 0.34 | 0.18 |
| 1520 | 400.1 | 12.593 | 0.33 | 0.44 |
| 1560 | 406.2 | 12.670 | 0.35 | 0.20 |
| 1600 | 434.3 | 13.072 | 0.32 | 0.22 |
| 1640 | 456.5 | 13.354 | 0.27 | 0.29 |
| 1680 | 469.2 | 13.658 | 0.25 | 0.25 |
| 1720 | 492.3 | 13.838 | 0.18 | 0.77 |
| 1760 | 495.6 | 13.975 | 0.12 | 1.27 |
| 1800 | 529.1 | 14.410 | 0.06 | 1.47 |
| 1840 | 538.1 | 14.351 | 0.07 | 1.39 |
| 1880 | 558.2 | 14.438 | 0.08 | 0.88 |
| 1920 | 581.0 | 14.230 | 0.05 | 2.23 |
| 1960 | 553.2 | 14.509 | 0.06 | 2.07 |
| 2000 | 596.2 | 14.031 | 0.03 | 2.33 |
| 2040 | 596.0 | 14.143 | 0.04 | 1.98 |
| 2080 | 594.5 | 13.987 | 0.03 | 2.12 |

Read in the same way, the runs give:

| Run | Order lost (K) | Flows (K) |
| --- | --- | --- |
| 1 | 1720 | 1800 |
| 2 | 1640 | 1960 |
| 3 | 1720 | 1920 |

Over 3 independent heating runs the order was lost at 1693 ± 27 K. That error is the runs' scatter, and leaves out the potential's own. It is the standard error of the mean, or half the step between rows if that is larger.

The crystal was to be compared with its melt at 1360 K, but by itself it had lost most of its order at 1350 K, so those runs are set aside. So there is no melting point, and the heating gives only an upper bound on where this structure survives.

### Runs at fixed temperatures

Independent runs began from the crystal at rest. Each settled for 10 ps and was measured for 20 ps at zero pressure, and then ran for 20 ps in its mean cell with a weak thermostat, so that the vibrations are undisturbed. The temperatures were chosen from the runs above. The enthalpy is measured from the crystal at rest, and errors are from five blocks.

| T set (K) | T found (K) | Enthalpy (meV/atom) | V (Å³/atom) | a (Å) | b (Å) | c (Å) | α (°) | β (°) | γ (°) |
| --- | --- | --- | --- | --- | --- | --- | --- | --- | --- |
| 300 | 297 | 78.3 ± 0.5 | 10.901 ± 0.019 | 6.312 ± 0.012 | 8.116 ± 0.035 | 8.424 ± 0.011 | 67.48 ± 0.15 | 80.29 ± 0.14 | 83.82 ± 0.11 |
| 550 | 550 | 145.7 ± 1.6 | 11.070 ± 0.031 | 6.294 ± 0.012 | 8.232 ± 0.040 | 8.491 ± 0.014 | 66.62 ± 0.27 | 81.19 ± 0.09 | 84.09 ± 0.09 |
| 825 | 825 | 220.5 ± 3.4 | 11.228 ± 0.016 | 6.295 ± 0.022 | 8.327 ± 0.028 | 8.542 ± 0.030 | 65.96 ± 0.33 | 81.69 ± 0.24 | 84.83 ± 0.16 |
| 1100 | 1122 | 303.9 ± 2.6 | 11.281 ± 0.040 | 6.343 ± 0.021 | 8.322 ± 0.027 | 8.489 ± 0.021 | 66.44 ± 0.15 | 81.72 ± 0.19 | 85.15 ± 0.43 |
| 1350 | 1358 | 394.2 ± 1.5 | 12.500 ± 0.149 | 6.585 ± 0.076 | 8.713 ± 0.083 | 8.892 ± 0.023 | 62.36 ± 0.49 | 87.71 ± 0.58 | 91.84 ± 1.33 |

A run that is still changing shows a drift. These are successive tenths of each measured stretch, as the enthalpy in meV per atom and V in Å³ per atom.

| Tenth | 300 K | 550 K | 825 K | 1100 K | 1350 K |
| --- | --- | --- | --- | --- | --- |
| 1 | 78.1, 10.953 | 151.3, 11.091 | 223.1, 11.187 | 301.6, 11.168 | 384.4, 12.017 |
| 2 | 77.9, 10.936 | 150.2, 11.091 | 236.8, 11.293 | 298.4, 11.080 | 399.1, 12.249 |
| 3 | 77.5, 10.907 | 149.2, 10.997 | 217.9, 11.252 | 315.1, 11.362 | 397.4, 12.468 |
| 4 | 77.7, 10.910 | 146.1, 11.116 | 225.8, 11.267 | 304.2, 11.332 | 400.3, 12.358 |
| 5 | 77.6, 10.958 | 142.5, 10.990 | 209.0, 11.181 | 296.8, 11.314 | 379.4, 12.480 |
| 6 | 78.4, 10.910 | 142.1, 10.933 | 208.9, 11.223 | 300.8, 11.270 | 403.4, 12.277 |
| 7 | 78.4, 10.807 | 145.2, 11.055 | 219.7, 11.171 | 317.7, 11.303 | 393.2, 12.403 |
| 8 | 77.5, 10.874 | 143.3, 11.123 | 223.3, 11.191 | 303.9, 11.355 | 400.8, 12.676 |
| 9 | 80.1, 10.879 | 142.5, 11.247 | 217.0, 11.347 | 301.0, 11.295 | 383.7, 12.964 |
| 10 | 80.2, 10.872 | 144.4, 11.061 | 223.1, 11.171 | 300.0, 11.329 | 400.5, 13.104 |

Straight lines were put through the runs at 300, 550, 825 and 1100 K. They take the two coldest runs, and further ones for as long as the framework stands, no element diffuses and the relaxed frame stays within 3 meV per atom of the coldest's (below). A line's slope is Σ (T − T̄) y / Σ (T − T̄)², where T is the temperature found and Σ (T − T̄)² = 378609 K². With y = ln V, the volume's expansion is 15.974/378609 = 42 ± 8 × 10⁻⁶/K. The same for a, b and c gives 6 ± 6, 31 ± 10 and 10 ± 9 × 10⁻⁶/K. With y the enthalpy in meV, the heat capacity is 103523/378609 = 0.2734 meV/K per atom, or 3.17 ± 0.04 k. The errors are from the blocks' errors, or from the points' scatter about the line where that is larger. These are means over that range with classical nuclei, and a classical harmonic crystal has exactly 3 k.

### Whether it survives

The last frame of each run was relaxed at 0 K, cell and all. A crystal that only vibrated returns to its starting energy, one that gathered defects ends above it, and an end below it is a lower structure or distortion that this box can hold. The framework counts as standing if the order's mean over the atoms is over 0.2 and some element's is over 0.3.

| T (K) | B order | O order | Mn order | Ag order | Mean order | Relaxed energy (meV/atom) | Relaxed V (Å³/atom) | Atoms off their sites |
| --- | --- | --- | --- | --- | --- | --- | --- | --- |
| 300 | 0.97 | 0.95 | 0.99 | 0.95 | 0.96 | 0.0 | 10.724 | 0 |
| 550 | 0.95 | 0.91 | 0.99 | 0.85 | 0.92 | 0.0 | 10.729 | 0 |
| 825 | 0.92 | 0.86 | 0.98 | 0.81 | 0.88 | 0.0 | 10.729 | 0 |
| 1100 | 0.89 | 0.81 | 0.98 | 0.68 | 0.83 | 0.0 | 10.728 | 0 |
| 1350 | 0.25 | 0.09 | 0.65 | 0.10 | 0.16 | 29.0 | 11.823 | 66 B, 124 O, 5 Mn, 14 Ag |

The framework stood for 50 ps at 300, 550, 825 and 1100 K. It lost most or all of its order at 1350 K, whether by melting, by groups that turn or slide, or by a change of structure. Relaxed at 0 K, the last frame from 300, 550, 825 and 1100 K returned to the starting structure. That from 1350 K ended 29.0 meV per atom above the starting structure, with 209 atoms more than 0.7 Å from any starting site of their element. Most Ag atoms were at some time over 1 Å from their first site at 1100 K, though no D was resolved. Wide swings, groups that turn or tilt, and a few hops can each do that. No element's own diffusion was resolved while the framework stood.

Lost order needn't be melting: an element whose atoms stay, or that keeps a reflection well above chance (2/√atoms), is still ordered, as when groups turn or layers or chains slide. Its size is the Bragg amplitude per atom, at most 1, over three frames from the last fifth of the run, and only reflections over chance or 0.5 at rest are searched.

| T (K) | element | atoms | beyond 2 Å | beyond 6 Å | its strongest reflection | at rest | at the end | chance can give |
| --- | --- | --- | --- | --- | --- | --- | --- | --- |
| 1350 | B | 96 | 15 | 0 | 1 0 -1 | 0.37 | 0.38 | 0.20 |
| 1350 | O | 168 | 38 | 0 | 0 1 -3 | 0.35 | 0.20 | 0.15 |
| 1350 | Mn | 8 | 1 | 0 | 1 0 0 | 1.00 | 0.91 | 0.71 |
| 1350 | Ag | 16 | 11 | 5 | 1 0 1 | 0.97 | 0.62 | 0.50 |

### Thermal motion

The atoms' paths were followed over the last 40 ps of each run.

The mean squared displacement of B, in Å²:

| Time (ps) | 300 K | 550 K | 825 K | 1100 K | 1350 K |
| --- | --- | --- | --- | --- | --- |
| 0.05 | 0.020 | 0.037 | 0.053 | 0.075 | 0.101 |
| 0.10 | 0.039 | 0.075 | 0.104 | 0.150 | 0.226 |
| 0.15 | 0.049 | 0.097 | 0.135 | 0.195 | 0.331 |
| 0.25 | 0.047 | 0.105 | 0.141 | 0.214 | 0.463 |
| 0.45 | 0.047 | 0.101 | 0.138 | 0.212 | 0.570 |
| 0.75 | 0.047 | 0.100 | 0.134 | 0.210 | 0.617 |
| 1.35 | 0.042 | 0.085 | 0.124 | 0.200 | 0.661 |
| 2.30 | 0.044 | 0.098 | 0.128 | 0.207 | 0.759 |
| 4.00 | 0.044 | 0.092 | 0.127 | 0.202 | 0.845 |
| 6.00 | 0.044 | 0.096 | 0.129 | 0.217 | 1.021 |
| 8.00 | 0.045 | 0.098 | 0.121 | 0.210 | 1.120 |
| 10.00 | 0.046 | 0.096 | 0.127 | 0.215 | 1.224 |
| 12.00 | 0.042 | 0.099 | 0.136 | 0.211 | 1.260 |
| 14.00 | 0.045 | 0.102 | 0.130 | 0.203 | 1.286 |
| 16.00 | 0.046 | 0.098 | 0.130 | 0.194 | 1.477 |

The mean squared displacement of O, in Å²:

| Time (ps) | 300 K | 550 K | 825 K | 1100 K | 1350 K |
| --- | --- | --- | --- | --- | --- |
| 0.05 | 0.038 | 0.072 | 0.102 | 0.142 | 0.190 |
| 0.10 | 0.069 | 0.131 | 0.184 | 0.258 | 0.391 |
| 0.15 | 0.078 | 0.154 | 0.216 | 0.305 | 0.529 |
| 0.25 | 0.073 | 0.157 | 0.214 | 0.314 | 0.687 |
| 0.45 | 0.072 | 0.152 | 0.209 | 0.310 | 0.823 |
| 0.75 | 0.074 | 0.153 | 0.206 | 0.309 | 0.890 |
| 1.35 | 0.067 | 0.133 | 0.194 | 0.294 | 0.955 |
| 2.30 | 0.069 | 0.146 | 0.198 | 0.304 | 1.085 |
| 4.00 | 0.068 | 0.141 | 0.199 | 0.294 | 1.206 |
| 6.00 | 0.069 | 0.146 | 0.199 | 0.311 | 1.422 |
| 8.00 | 0.069 | 0.150 | 0.193 | 0.304 | 1.546 |
| 10.00 | 0.071 | 0.147 | 0.200 | 0.308 | 1.680 |
| 12.00 | 0.065 | 0.152 | 0.208 | 0.309 | 1.717 |
| 14.00 | 0.070 | 0.152 | 0.201 | 0.303 | 1.764 |
| 16.00 | 0.072 | 0.147 | 0.200 | 0.277 | 2.012 |

The mean squared displacement of Mn, in Å²:

| Time (ps) | 300 K | 550 K | 825 K | 1100 K | 1350 K |
| --- | --- | --- | --- | --- | --- |
| 0.05 | 0.015 | 0.028 | 0.041 | 0.059 | 0.093 |
| 0.10 | 0.020 | 0.040 | 0.054 | 0.081 | 0.188 |
| 0.15 | 0.026 | 0.055 | 0.074 | 0.112 | 0.273 |
| 0.25 | 0.033 | 0.078 | 0.097 | 0.152 | 0.394 |
| 0.45 | 0.035 | 0.084 | 0.105 | 0.164 | 0.504 |
| 0.75 | 0.036 | 0.079 | 0.096 | 0.153 | 0.548 |
| 1.35 | 0.027 | 0.057 | 0.082 | 0.129 | 0.598 |
| 2.30 | 0.030 | 0.073 | 0.089 | 0.146 | 0.698 |
| 4.00 | 0.030 | 0.067 | 0.090 | 0.132 | 0.752 |
| 6.00 | 0.031 | 0.069 | 0.082 | 0.143 | 0.961 |
| 8.00 | 0.032 | 0.081 | 0.086 | 0.143 | 0.916 |
| 10.00 | 0.033 | 0.078 | 0.097 | 0.142 | 1.016 |
| 12.00 | 0.027 | 0.069 | 0.082 | 0.147 | 0.989 |
| 14.00 | 0.029 | 0.081 | 0.089 | 0.145 | 0.915 |
| 16.00 | 0.032 | 0.072 | 0.082 | 0.115 | 1.030 |

The mean squared displacement of Ag, in Å²:

| Time (ps) | 300 K | 550 K | 825 K | 1100 K | 1350 K |
| --- | --- | --- | --- | --- | --- |
| 0.05 | 0.016 | 0.033 | 0.046 | 0.061 | 0.082 |
| 0.10 | 0.052 | 0.113 | 0.156 | 0.208 | 0.281 |
| 0.15 | 0.095 | 0.211 | 0.290 | 0.387 | 0.534 |
| 0.25 | 0.178 | 0.407 | 0.555 | 0.738 | 1.054 |
| 0.45 | 0.317 | 0.713 | 0.980 | 1.299 | 1.859 |
| 0.75 | 0.354 | 0.794 | 1.108 | 1.572 | 2.512 |
| 1.35 | 0.315 | 0.730 | 0.985 | 1.395 | 3.129 |
| 2.30 | 0.285 | 0.603 | 0.790 | 1.364 | 3.948 |
| 4.00 | 0.273 | 0.627 | 0.854 | 1.533 | 5.279 |
| 6.00 | 0.315 | 0.609 | 0.879 | 1.604 | 6.779 |
| 8.00 | 0.296 | 0.639 | 0.894 | 1.674 | 7.960 |
| 10.00 | 0.293 | 0.612 | 0.808 | 1.738 | 8.748 |
| 12.00 | 0.275 | 0.706 | 0.910 | 1.620 | 9.363 |
| 14.00 | 0.309 | 0.566 | 1.215 | 1.543 | 10.311 |
| 16.00 | 0.272 | 0.681 | 0.900 | 1.515 | 11.260 |

U is the variance of an atom's position along one direction, for the atoms that kept to one site, with their mean position over each picosecond within 1 Å of it, and B = 8π²U is the thermal factor that diffraction would measure. Their errors are from the scatter among copies of one site, and from how far the run was off its temperature, and are doubled, since the copies don't move independently. The counts and the furthest move compare an atom's mean position in the last picosecond with that in the first, so they leave out vibration and fast turning. D is a sixth of the slope of the mean squared displacement, between a tenth and four tenths of the run. It is resolved if it's over three times its error, from resampling the atoms, and ten atoms went beyond 2 Å, or if it's over twice its error and five went beyond 6 Å. The element then diffuses if two went beyond 6 Å, and otherwise D is an upper limit. Short of that, it changes place if any atom went beyond 2 Å, and strays if over a quarter of its atoms didn't keep to one site. Otherwise it vibrates, off its site if half its atoms ended over 0.5 Å from any. The box counts as shifted if a fifth of every element went beyond 2 Å, or lay off its sites once relaxed (half, if that changed the energy by over 1.5 meV per atom). U and B are then upper limits, and only an element that went half as far again as any other gets a D. A run that lost its order gets no D, which would not be this crystal's.

| T (K) | Element | Atoms | Kept one site | Median from a site (Å) | U (Å²) | B (Å²) | Over 2 Å | Over 6 Å | Furthest (Å) | D (cm²/s) | Verdict |
| --- | --- | --- | --- | --- | --- | --- | --- | --- | --- | --- | --- |
| 300 | B | 96 | 96 | 0.03 | 0.0073 ± 0.0002 | 0.58 ± 0.01 | 0 | 0 | 0.1 | not resolved | vibrates |
| 300 | O | 168 | 168 | 0.04 | 0.0115 ± 0.0002 | 0.91 ± 0.02 | 0 | 0 | 0.1 | not resolved | vibrates |
| 300 | Mn | 8 | 8 | 0.02 | 0.0051 ± 0.0003 | 0.40 ± 0.03 | 0 | 0 | 0.0 | not resolved | vibrates |
| 300 | Ag | 16 | 16 | 0.07 | 0.0464 ± 0.0059 | 3.67 ± 0.47 | 0 | 0 | 0.5 | not resolved | vibrates |
| 550 | B | 96 | 96 | 0.06 | 0.0157 ± 0.0002 | 1.24 ± 0.01 | 0 | 0 | 0.1 | not resolved | vibrates |
| 550 | O | 168 | 168 | 0.07 | 0.0240 ± 0.0002 | 1.90 ± 0.01 | 0 | 0 | 0.2 | not resolved | vibrates |
| 550 | Mn | 8 | 8 | 0.05 | 0.0118 ± 0.0004 | 0.93 ± 0.03 | 0 | 0 | 0.1 | not resolved | vibrates |
| 550 | Ag | 16 | 11 | 0.11 | 0.0799 ± 0.0059 | 6.31 ± 0.47 | 0 | 0 | 1.1 | not resolved | strays |
| 825 | B | 96 | 96 | 0.07 | 0.0216 ± 0.0002 | 1.70 ± 0.02 | 0 | 0 | 0.2 | not resolved | vibrates |
| 825 | O | 168 | 168 | 0.09 | 0.0333 ± 0.0003 | 2.63 ± 0.02 | 0 | 0 | 0.2 | not resolved | vibrates |
| 825 | Mn | 8 | 8 | 0.06 | 0.0150 ± 0.0006 | 1.18 ± 0.05 | 0 | 0 | 0.1 | not resolved | vibrates |
| 825 | Ag | 16 | 10 | 0.13 | 0.1027 ± 0.0101 | 8.11 ± 0.80 | 0 | 0 | 0.8 | not resolved | strays |
| 1100 | B | 96 | 96 | 0.09 | 0.0348 ± 0.0016 | 2.75 ± 0.13 | 0 | 0 | 0.8 | not resolved | vibrates |
| 1100 | O | 168 | 167 | 0.12 | 0.0507 ± 0.0021 | 4.00 ± 0.17 | 0 | 0 | 0.8 | not resolved | vibrates |
| 1100 | Mn | 8 | 8 | 0.07 | 0.0244 ± 0.0015 | 1.92 ± 0.12 | 0 | 0 | 0.3 | not resolved | vibrates |
| 1100 | Ag | 16 | 6 | 0.31 | 0.1188 ± 0.0097 | 9.38 ± 0.76 | 1 | 0 | 2.5 | not resolved | changes place |
| 1350 | B | 96 | 5 | 0.96 | at most 0.1254 | at most 9.90 | 15 | 0 | 4.2 | not given | order lost |
| 1350 | O | 168 | 4 | 1.01 | at most 0.1596 | at most 12.60 | 38 | 0 | 3.8 | not given | order lost |
| 1350 | Mn | 8 | 1 | 0.94 | none | none | 1 | 0 | 2.0 | not given | order lost |
| 1350 | Ag | 16 | 0 | 1.80 | none | none | 11 | 5 | 8.3 | not given | order lost |

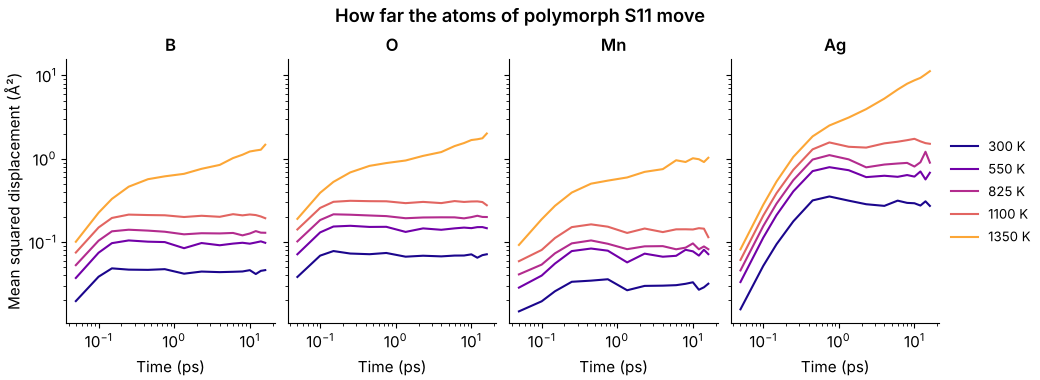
Each element's mean squared displacement against time in polymorph S11, with no defects put in. A level line is bounded motion, such as vibration or a group's turning, and one that keeps rising is hopping, diffusion or the sliding of layers or chains, or, in a run that lost its order, flow.

### Radial distributions

g(r) is the density of one element's atoms at a distance r from another's, over their mean density. It was gathered in the mean cell in steps of 0.05 Å, and is printed in steps of 0.1 Å from the first that isn't empty.

At 300 K:

| r (Å) | B–B | B–O | B–Mn | B–Ag | O–O | O–Mn | O–Ag | Mn–Mn | Mn–Ag | Ag–Ag |
| --- | --- | --- | --- | --- | --- | --- | --- | --- | --- | --- |
| 1.25 | 0 | 0.25 | 0 | 0 | 0 | 0 | 0 | 0 | 0 | 0 |
| 1.35 | 0 | 16.29 | 0 | 0 | 0 | 0 | 0 | 0 | 0 | 0 |
| 1.45 | 0 | 6.74 | 0 | 0 | 0 | 0 | 0 | 0 | 0 | 0 |
| 1.55 | 0 | 1.08 | 0 | 0 | 0 | 0 | 0 | 0 | 0 | 0 |
| 1.65 | 0 | 0.04 | 0 | 0 | 0 | 0 | 0 | 0 | 0 | 0 |
| 1.75 | 0 | 0 | 0 | 0 | 0 | 2.94 | 0 | 0 | 0 | 0 |
| 1.85 | 0 | 0 | 0 | 0 | 0 | 12.41 | 0 | 0 | 0 | 0 |
| 1.95 | 0 | 0 | 0 | 0 | 0 | 7.14 | 0 | 0 | 0 | 0 |
| 2.05 | 0 | 0 | 0 | 0 | 0 | 2.21 | 0.20 | 0 | 0 | 0 |
| 2.15 | 0 | 0 | 0 | 0 | 0.06 | 0.29 | 1.55 | 0 | 0 | 0 |
| 2.25 | 0.04 | 0 | 0 | 0 | 1.04 | 0.01 | 2.26 | 0 | 0 | 0 |
| 2.35 | 2.40 | 0 | 0 | 0 | 5.86 | 0 | 2.39 | 0 | 0 | 0 |
| 2.45 | 4.15 | 0.02 | 0.16 | 0 | 3.31 | 0 | 2.05 | 0 | 0 | 0 |
| 2.55 | 2.99 | 0.07 | 2.54 | 0.01 | 0.79 | 0 | 1.42 | 0 | 0 | 0 |
| 2.65 | 1.32 | 0.38 | 1.27 | 0.10 | 0.84 | 0 | 0.82 | 0 | 0 | 0 |
| 2.75 | 0.67 | 0.98 | 1.75 | 0.44 | 0.71 | 0 | 0.69 | 0 | 0 | 0 |
| 2.85 | 0.18 | 0.74 | 3.37 | 1.48 | 0.57 | 0 | 0.57 | 0 | 0 | 0 |
| 2.95 | 0.02 | 0.69 | 5.48 | 2.11 | 0.65 | 0 | 0.76 | 0 | 0 | 0 |
| 3.05 | 0.09 | 0.88 | 5.87 | 2.19 | 0.77 | 0.02 | 0.74 | 0 | 0 | 0 |
| 3.15 | 0.27 | 1.04 | 1.27 | 2.73 | 0.82 | 0.18 | 0.82 | 0 | 0.04 | 0 |
| 3.25 | 0.51 | 1.05 | 0.03 | 3.31 | 0.84 | 0.76 | 0.88 | 0 | 1.10 | 0.04 |
| 3.35 | 0.85 | 1.06 | 0 | 2.90 | 0.80 | 1.93 | 0.91 | 0 | 3.75 | 0 |
| 3.45 | 0.98 | 1.01 | 0.02 | 1.94 | 0.73 | 2.35 | 1.17 | 0 | 5.78 | 0.03 |
| 3.55 | 0.96 | 1.61 | 0.14 | 1.17 | 0.63 | 2.04 | 1.24 | 0 | 2.02 | 0.28 |
| 3.65 | 0.92 | 2.55 | 0.53 | 0.94 | 0.65 | 1.67 | 1.15 | 0 | 0.47 | 0.12 |
| 3.75 | 0.86 | 1.56 | 0.89 | 1.01 | 0.76 | 1.89 | 1.14 | 0 | 0.11 | 0.33 |
| 3.85 | 0.61 | 1.19 | 1.37 | 1.20 | 0.79 | 1.28 | 1.06 | 0 | 0 | 0.50 |
| 3.95 | 0.64 | 1.08 | 0.84 | 1.05 | 0.85 | 0.98 | 0.97 | 0 | 0 | 0.82 |
| 4.05 | 0.86 | 0.95 | 0.70 | 1.06 | 1.13 | 0.89 | 1.12 | 0 | 0.07 | 0.95 |
| 4.15 | 1.04 | 0.82 | 1.01 | 1.05 | 1.16 | 1.65 | 1.20 | 0 | 0.27 | 1.11 |
| 4.25 | 0.93 | 0.72 | 0.67 | 0.92 | 1.18 | 1.43 | 1.32 | 0 | 0.91 | 0.76 |
| 4.35 | 0.98 | 0.80 | 0.35 | 0.89 | 1.36 | 0.98 | 1.54 | 0 | 1.91 | 0.81 |
| 4.45 | 1.29 | 0.82 | 0.49 | 0.88 | 1.47 | 0.58 | 1.59 | 0 | 2.03 | 0.71 |
| 4.55 | 1.57 | 0.81 | 1.07 | 0.86 | 1.45 | 0.40 | 1.56 | 0 | 2.87 | 0.36 |
| 4.65 | 1.49 | 0.83 | 1.33 | 1.07 | 1.42 | 0.27 | 1.38 | 0 | 2.28 | 0.47 |
| 4.75 | 1.46 | 0.88 | 1.29 | 1.23 | 1.27 | 0.22 | 1.24 | 0 | 2.37 | 0.38 |
| 4.85 | 1.56 | 0.86 | 1.06 | 1.51 | 1.00 | 0.24 | 1.10 | 0 | 1.80 | 0.35 |
| 4.95 | 1.62 | 0.85 | 1.57 | 1.27 | 0.85 | 0.44 | 0.96 | 0 | 0.78 | 0.38 |
| 5.05 | 1.09 | 0.87 | 1.71 | 0.98 | 0.79 | 0.74 | 0.80 | 0 | 0.32 | 0.37 |
| 5.15 | 0.66 | 0.99 | 1.04 | 0.87 | 0.79 | 0.80 | 0.74 | 0 | 0.47 | 0.54 |
| 5.25 | 0.71 | 1.03 | 0.75 | 0.87 | 0.83 | 0.49 | 0.72 | 0 | 0.62 | 1.08 |
| 5.35 | 0.72 | 1.01 | 1.27 | 0.98 | 0.84 | 0.76 | 0.73 | 0 | 0.91 | 1.77 |
| 5.45 | 0.67 | 1.13 | 0.96 | 0.88 | 0.88 | 1.07 | 0.74 | 0 | 1.18 | 1.97 |
| 5.55 | 0.71 | 1.15 | 0.25 | 0.78 | 0.81 | 1.10 | 0.78 | 0 | 0.80 | 1.83 |
| 5.65 | 0.78 | 1.15 | 0.25 | 0.70 | 0.76 | 1.22 | 0.82 | 0 | 0.52 | 1.15 |
| 5.75 | 0.79 | 1.17 | 0.37 | 0.77 | 0.71 | 1.13 | 0.89 | 0 | 0.27 | 0.84 |
| 5.85 | 0.79 | 1.21 | 0.33 | 0.91 | 0.73 | 1.15 | 0.90 | 0 | 0.23 | 0.80 |
| 5.95 | 0.79 | 1.13 | 0.39 | 0.98 | 0.81 | 1.08 | 0.93 | 0 | 0.43 | 1.09 |

At 550 K:

| r (Å) | B–B | B–O | B–Mn | B–Ag | O–O | O–Mn | O–Ag | Mn–Mn | Mn–Ag | Ag–Ag |
| --- | --- | --- | --- | --- | --- | --- | --- | --- | --- | --- |
| 1.25 | 0 | 0.75 | 0 | 0 | 0 | 0 | 0 | 0 | 0 | 0 |
| 1.35 | 0 | 14.94 | 0 | 0 | 0 | 0 | 0 | 0 | 0 | 0 |
| 1.45 | 0 | 7.55 | 0 | 0 | 0 | 0 | 0 | 0 | 0 | 0 |
| 1.55 | 0 | 1.34 | 0 | 0 | 0 | 0 | 0 | 0 | 0 | 0 |
| 1.65 | 0 | 0.11 | 0 | 0 | 0 | 0.04 | 0 | 0 | 0 | 0 |
| 1.75 | 0 | 0.01 | 0 | 0 | 0 | 3.57 | 0 | 0 | 0 | 0 |
| 1.85 | 0 | 0 | 0 | 0 | 0 | 11.40 | 0 | 0 | 0 | 0 |
| 1.95 | 0 | 0 | 0 | 0 | 0 | 7.21 | 0.01 | 0 | 0 | 0 |
| 2.05 | 0 | 0 | 0 | 0 | 0 | 2.56 | 0.20 | 0 | 0 | 0 |
| 2.15 | 0 | 0 | 0 | 0 | 0.10 | 0.41 | 1.17 | 0 | 0 | 0 |
| 2.25 | 0.21 | 0 | 0 | 0 | 1.42 | 0.10 | 2.22 | 0 | 0 | 0 |
| 2.35 | 2.28 | 0.01 | 0 | 0 | 5.17 | 0.01 | 2.44 | 0 | 0 | 0 |
| 2.45 | 4.13 | 0.04 | 0.38 | 0.03 | 3.54 | 0 | 2.14 | 0 | 0 | 0 |
| 2.55 | 3.00 | 0.10 | 1.80 | 0.10 | 1.00 | 0 | 1.47 | 0 | 0 | 0 |
| 2.65 | 1.40 | 0.40 | 1.94 | 0.25 | 0.78 | 0 | 1.16 | 0 | 0 | 0 |
| 2.75 | 0.64 | 0.88 | 1.85 | 0.77 | 0.73 | 0 | 0.85 | 0 | 0 | 0.05 |
| 2.85 | 0.25 | 0.81 | 3.53 | 1.62 | 0.66 | 0 | 0.71 | 0 | 0 | 0 |
| 2.95 | 0.09 | 0.69 | 4.86 | 1.88 | 0.67 | 0 | 0.68 | 0 | 0 | 0.05 |
| 3.05 | 0.12 | 0.81 | 5.20 | 2.11 | 0.67 | 0.04 | 0.69 | 0 | 0.04 | 0 |
| 3.15 | 0.27 | 0.95 | 2.16 | 2.54 | 0.73 | 0.33 | 0.76 | 0 | 0 | 0.08 |
| 3.25 | 0.51 | 1.01 | 0.25 | 2.99 | 0.77 | 0.85 | 0.80 | 0 | 1.35 | 0.11 |
| 3.35 | 0.72 | 1.05 | 0.03 | 2.64 | 0.74 | 1.59 | 0.99 | 0 | 2.26 | 0.28 |
| 3.45 | 0.79 | 1.16 | 0.08 | 2.17 | 0.71 | 2.18 | 1.07 | 0 | 4.49 | 0.17 |
| 3.55 | 0.86 | 1.73 | 0.14 | 1.60 | 0.69 | 1.96 | 1.09 | 0 | 2.52 | 0.16 |
| 3.65 | 0.84 | 2.23 | 0.43 | 1.23 | 0.70 | 1.87 | 1.05 | 0 | 1.53 | 0.42 |
| 3.75 | 0.80 | 1.60 | 0.96 | 1.05 | 0.77 | 1.92 | 1.13 | 0 | 0.62 | 0.37 |
| 3.85 | 0.70 | 1.15 | 1.13 | 1.00 | 0.81 | 1.47 | 1.11 | 0 | 0.27 | 0.37 |
| 3.95 | 0.75 | 1.03 | 0.96 | 1.00 | 0.91 | 1.00 | 1.12 | 0 | 0.20 | 0.61 |
| 4.05 | 0.86 | 0.94 | 0.92 | 0.90 | 1.09 | 1.11 | 1.21 | 0 | 0.34 | 0.34 |
| 4.15 | 0.98 | 0.86 | 0.79 | 0.86 | 1.15 | 1.44 | 1.32 | 0 | 0.74 | 0.44 |
| 4.25 | 0.96 | 0.78 | 0.59 | 0.93 | 1.15 | 1.25 | 1.34 | 0 | 0.70 | 0.42 |
| 4.35 | 1.02 | 0.78 | 0.55 | 0.85 | 1.33 | 0.87 | 1.36 | 0 | 1.28 | 0.59 |
| 4.45 | 1.29 | 0.77 | 0.62 | 0.91 | 1.42 | 0.72 | 1.45 | 0 | 1.56 | 0.50 |
| 4.55 | 1.55 | 0.80 | 0.88 | 0.99 | 1.46 | 0.45 | 1.46 | 0 | 1.78 | 0.54 |
| 4.65 | 1.45 | 0.86 | 1.10 | 1.02 | 1.41 | 0.30 | 1.37 | 0 | 2.33 | 0.70 |
| 4.75 | 1.42 | 0.91 | 1.21 | 1.18 | 1.26 | 0.30 | 1.22 | 0 | 1.90 | 0.65 |
| 4.85 | 1.50 | 0.91 | 1.29 | 1.29 | 1.04 | 0.30 | 1.12 | 0 | 1.82 | 0.49 |
| 4.95 | 1.54 | 0.91 | 1.63 | 1.25 | 0.89 | 0.49 | 1.02 | 0 | 1.46 | 0.70 |
| 5.05 | 1.18 | 0.90 | 1.54 | 1.10 | 0.81 | 0.62 | 0.91 | 0 | 1.29 | 0.84 |
| 5.15 | 0.85 | 0.97 | 1.18 | 1.07 | 0.82 | 0.64 | 0.79 | 0 | 1.02 | 0.85 |
| 5.25 | 0.76 | 1.03 | 0.93 | 1.02 | 0.83 | 0.61 | 0.76 | 0 | 0.85 | 1.19 |
| 5.35 | 0.75 | 1.08 | 1.13 | 0.99 | 0.84 | 0.77 | 0.77 | 0 | 0.86 | 1.41 |
| 5.45 | 0.73 | 1.10 | 0.86 | 0.83 | 0.84 | 1.02 | 0.78 | 0 | 0.59 | 1.42 |
| 5.55 | 0.75 | 1.12 | 0.48 | 0.80 | 0.82 | 1.08 | 0.82 | 0 | 0.61 | 1.66 |
| 5.65 | 0.76 | 1.14 | 0.32 | 0.77 | 0.77 | 1.13 | 0.78 | 0 | 0.81 | 1.13 |
| 5.75 | 0.73 | 1.17 | 0.29 | 0.74 | 0.74 | 1.23 | 0.81 | 0 | 0.60 | 1.26 |
| 5.85 | 0.74 | 1.19 | 0.32 | 0.88 | 0.76 | 1.17 | 0.85 | 0 | 0.79 | 1.39 |
| 5.95 | 0.85 | 1.11 | 0.27 | 0.82 | 0.81 | 1.10 | 0.89 | 0.04 | 0.79 | 1.66 |

At 825 K:

| r (Å) | B–B | B–O | B–Mn | B–Ag | O–O | O–Mn | O–Ag | Mn–Mn | Mn–Ag | Ag–Ag |
| --- | --- | --- | --- | --- | --- | --- | --- | --- | --- | --- |
| 1.25 | 0 | 1.24 | 0 | 0 | 0 | 0 | 0 | 0 | 0 | 0 |
| 1.35 | 0 | 13.86 | 0 | 0 | 0 | 0 | 0 | 0 | 0 | 0 |
| 1.45 | 0 | 8.04 | 0 | 0 | 0 | 0 | 0 | 0 | 0 | 0 |
| 1.55 | 0 | 1.54 | 0 | 0 | 0 | 0 | 0 | 0 | 0 | 0 |
| 1.65 | 0 | 0.23 | 0 | 0 | 0 | 0.18 | 0 | 0 | 0 | 0 |
| 1.75 | 0 | 0.03 | 0 | 0 | 0 | 4.41 | 0 | 0 | 0 | 0 |
| 1.85 | 0 | 0 | 0 | 0 | 0 | 9.60 | 0 | 0 | 0 | 0 |
| 1.95 | 0 | 0 | 0 | 0 | 0 | 7.47 | 0.02 | 0 | 0 | 0 |
| 2.05 | 0 | 0 | 0 | 0 | 0.01 | 2.93 | 0.27 | 0 | 0 | 0 |
| 2.15 | 0.01 | 0.01 | 0 | 0 | 0.18 | 0.79 | 1.20 | 0 | 0 | 0 |
| 2.25 | 0.37 | 0 | 0 | 0 | 1.61 | 0.14 | 2.04 | 0 | 0 | 0 |
| 2.35 | 2.41 | 0.01 | 0.04 | 0 | 4.71 | 0.01 | 2.33 | 0 | 0 | 0 |
| 2.45 | 3.82 | 0.05 | 0.43 | 0.01 | 3.53 | 0 | 2.07 | 0 | 0 | 0 |
| 2.55 | 2.91 | 0.15 | 1.72 | 0.12 | 1.31 | 0 | 1.69 | 0 | 0 | 0 |
| 2.65 | 1.52 | 0.44 | 1.88 | 0.34 | 0.80 | 0 | 1.11 | 0 | 0 | 0 |
| 2.75 | 0.71 | 0.78 | 1.96 | 0.90 | 0.71 | 0 | 0.92 | 0 | 0 | 0.10 |
| 2.85 | 0.28 | 0.78 | 3.10 | 1.41 | 0.68 | 0 | 0.84 | 0 | 0 | 0.05 |
| 2.95 | 0.12 | 0.69 | 5.09 | 1.97 | 0.65 | 0.03 | 0.70 | 0 | 0 | 0.09 |
| 3.05 | 0.17 | 0.78 | 4.64 | 2.22 | 0.68 | 0.08 | 0.74 | 0 | 0.04 | 0.22 |
| 3.15 | 0.30 | 0.93 | 2.69 | 2.55 | 0.71 | 0.28 | 0.76 | 0 | 0.40 | 0.16 |
| 3.25 | 0.43 | 0.98 | 0.55 | 2.84 | 0.70 | 0.79 | 0.78 | 0 | 1.14 | 0.19 |
| 3.35 | 0.60 | 1.05 | 0.07 | 2.60 | 0.71 | 1.43 | 0.96 | 0 | 2.32 | 0.25 |
| 3.45 | 0.67 | 1.20 | 0.09 | 2.17 | 0.68 | 2.11 | 1.03 | 0 | 2.94 | 0.24 |
| 3.55 | 0.79 | 1.75 | 0.13 | 1.61 | 0.65 | 2.07 | 1.03 | 0 | 2.62 | 0.19 |
| 3.65 | 0.76 | 2.08 | 0.40 | 1.27 | 0.71 | 1.82 | 1.10 | 0 | 1.63 | 0.27 |
| 3.75 | 0.83 | 1.62 | 0.86 | 1.03 | 0.78 | 1.95 | 1.07 | 0 | 1.20 | 0.20 |
| 3.85 | 0.73 | 1.17 | 1.04 | 0.99 | 0.81 | 1.53 | 1.10 | 0 | 0.74 | 0.43 |
| 3.95 | 0.78 | 1.03 | 1.04 | 0.92 | 0.96 | 1.14 | 1.18 | 0 | 0.36 | 0.28 |
| 4.05 | 0.90 | 0.91 | 0.83 | 0.89 | 1.08 | 1.24 | 1.18 | 0 | 0.68 | 0.44 |
| 4.15 | 0.98 | 0.88 | 0.72 | 0.89 | 1.15 | 1.28 | 1.24 | 0 | 0.70 | 0.42 |
| 4.25 | 1.00 | 0.82 | 0.69 | 0.89 | 1.15 | 1.18 | 1.33 | 0 | 1.38 | 0.49 |
| 4.35 | 1.12 | 0.77 | 0.63 | 0.88 | 1.25 | 0.88 | 1.40 | 0 | 1.06 | 0.32 |
| 4.45 | 1.28 | 0.77 | 0.66 | 0.94 | 1.41 | 0.55 | 1.48 | 0 | 1.40 | 0.55 |
| 4.55 | 1.41 | 0.78 | 0.91 | 0.92 | 1.47 | 0.53 | 1.44 | 0 | 1.53 | 0.33 |
| 4.65 | 1.47 | 0.85 | 0.97 | 1.06 | 1.45 | 0.44 | 1.31 | 0 | 1.47 | 0.52 |
| 4.75 | 1.46 | 0.90 | 1.24 | 1.08 | 1.27 | 0.33 | 1.19 | 0 | 1.66 | 0.66 |
| 4.85 | 1.51 | 0.93 | 1.32 | 1.25 | 1.08 | 0.36 | 1.05 | 0 | 1.61 | 0.65 |
| 4.95 | 1.51 | 0.95 | 1.59 | 1.26 | 0.93 | 0.43 | 1.01 | 0 | 1.66 | 0.77 |
| 5.05 | 1.16 | 0.95 | 1.64 | 1.17 | 0.82 | 0.62 | 0.90 | 0 | 1.55 | 1.02 |
| 5.15 | 0.89 | 1.00 | 1.20 | 1.11 | 0.82 | 0.61 | 0.84 | 0 | 1.32 | 1.14 |
| 5.25 | 0.80 | 1.03 | 1.11 | 1.00 | 0.83 | 0.70 | 0.83 | 0 | 0.95 | 0.90 |
| 5.35 | 0.77 | 1.06 | 1.03 | 0.96 | 0.85 | 0.80 | 0.82 | 0 | 0.79 | 1.24 |
| 5.45 | 0.75 | 1.10 | 0.87 | 0.89 | 0.83 | 0.99 | 0.83 | 0 | 0.76 | 1.38 |
| 5.55 | 0.75 | 1.10 | 0.47 | 0.82 | 0.80 | 1.12 | 0.79 | 0 | 0.78 | 1.50 |
| 5.65 | 0.75 | 1.16 | 0.34 | 0.78 | 0.76 | 1.16 | 0.87 | 0 | 0.74 | 1.21 |
| 5.75 | 0.76 | 1.18 | 0.31 | 0.79 | 0.75 | 1.18 | 0.82 | 0 | 0.74 | 1.53 |
| 5.85 | 0.79 | 1.19 | 0.30 | 0.87 | 0.77 | 1.19 | 0.83 | 0 | 0.87 | 1.82 |
| 5.95 | 0.87 | 1.11 | 0.27 | 0.83 | 0.83 | 1.12 | 0.86 | 0.09 | 0.66 | 1.87 |

At 1100 K:

| r (Å) | B–B | B–O | B–Mn | B–Ag | O–O | O–Mn | O–Ag | Mn–Mn | Mn–Ag | Ag–Ag |
| --- | --- | --- | --- | --- | --- | --- | --- | --- | --- | --- |
| 1.25 | 0 | 1.69 | 0 | 0 | 0 | 0 | 0 | 0 | 0 | 0 |
| 1.35 | 0 | 13.01 | 0 | 0 | 0 | 0 | 0 | 0 | 0 | 0 |
| 1.45 | 0 | 8.12 | 0 | 0 | 0 | 0 | 0 | 0 | 0 | 0 |
| 1.55 | 0 | 1.72 | 0 | 0 | 0 | 0 | 0 | 0 | 0 | 0 |
| 1.65 | 0 | 0.31 | 0 | 0 | 0 | 0.34 | 0 | 0 | 0 | 0 |
| 1.75 | 0 | 0.06 | 0 | 0 | 0 | 4.53 | 0 | 0 | 0 | 0 |
| 1.85 | 0 | 0.02 | 0 | 0 | 0 | 8.79 | 0 | 0 | 0 | 0 |
| 1.95 | 0 | 0.01 | 0 | 0 | 0 | 6.91 | 0.07 | 0 | 0 | 0 |
| 2.05 | 0 | 0 | 0 | 0 | 0.02 | 3.22 | 0.36 | 0 | 0 | 0 |
| 2.15 | 0.01 | 0.01 | 0 | 0.01 | 0.25 | 1.16 | 1.08 | 0 | 0 | 0 |
| 2.25 | 0.49 | 0.02 | 0 | 0 | 1.84 | 0.29 | 1.96 | 0 | 0 | 0 |
| 2.35 | 2.44 | 0.04 | 0.05 | 0.01 | 4.21 | 0.10 | 2.23 | 0 | 0 | 0 |
| 2.45 | 3.75 | 0.06 | 0.52 | 0.06 | 3.48 | 0.03 | 1.96 | 0 | 0 | 0 |
| 2.55 | 2.83 | 0.17 | 1.55 | 0.18 | 1.51 | 0.01 | 1.66 | 0 | 0 | 0 |
| 2.65 | 1.53 | 0.46 | 1.75 | 0.43 | 0.85 | 0 | 1.19 | 0 | 0 | 0.06 |
| 2.75 | 0.67 | 0.77 | 2.34 | 0.90 | 0.72 | 0 | 1.04 | 0 | 0 | 0.11 |
| 2.85 | 0.32 | 0.78 | 3.30 | 1.33 | 0.70 | 0.01 | 0.88 | 0 | 0.05 | 0.05 |
| 2.95 | 0.19 | 0.69 | 4.15 | 2.00 | 0.66 | 0.04 | 0.82 | 0 | 0.05 | 0.18 |
| 3.05 | 0.22 | 0.73 | 4.11 | 2.34 | 0.64 | 0.16 | 0.80 | 0 | 0.17 | 0.17 |
| 3.15 | 0.30 | 0.87 | 3.00 | 2.54 | 0.70 | 0.36 | 0.79 | 0 | 0.53 | 0.16 |
| 3.25 | 0.46 | 0.97 | 1.05 | 2.75 | 0.71 | 0.78 | 0.90 | 0 | 1.53 | 0.27 |
| 3.35 | 0.58 | 1.06 | 0.21 | 2.47 | 0.69 | 1.33 | 0.91 | 0 | 2.23 | 0.40 |
| 3.45 | 0.66 | 1.31 | 0.15 | 2.06 | 0.68 | 1.70 | 0.90 | 0 | 2.44 | 0.31 |
| 3.55 | 0.74 | 1.74 | 0.19 | 1.71 | 0.67 | 1.95 | 1.07 | 0 | 2.50 | 0.16 |
| 3.65 | 0.74 | 1.98 | 0.37 | 1.34 | 0.74 | 1.98 | 1.07 | 0 | 1.40 | 0.28 |
| 3.75 | 0.75 | 1.61 | 0.72 | 1.11 | 0.77 | 1.86 | 1.01 | 0 | 1.47 | 0.37 |
| 3.85 | 0.77 | 1.16 | 0.93 | 0.92 | 0.83 | 1.63 | 1.11 | 0 | 1.09 | 0.41 |
| 3.95 | 0.85 | 1.00 | 0.95 | 0.94 | 0.91 | 1.29 | 1.16 | 0 | 0.31 | 0.39 |
| 4.05 | 0.89 | 0.91 | 0.93 | 0.82 | 1.08 | 1.23 | 1.18 | 0 | 0.81 | 0.25 |
| 4.15 | 0.93 | 0.86 | 0.82 | 0.90 | 1.15 | 1.28 | 1.28 | 0 | 1.27 | 0.47 |
| 4.25 | 1.01 | 0.83 | 0.74 | 0.86 | 1.18 | 1.19 | 1.33 | 0 | 1.12 | 0.47 |
| 4.35 | 1.14 | 0.81 | 0.69 | 0.88 | 1.24 | 0.93 | 1.38 | 0 | 1.15 | 0.43 |
| 4.45 | 1.25 | 0.79 | 0.70 | 0.87 | 1.32 | 0.60 | 1.40 | 0 | 1.04 | 0.49 |
| 4.55 | 1.37 | 0.82 | 0.80 | 0.97 | 1.44 | 0.53 | 1.38 | 0 | 1.48 | 0.57 |
| 4.65 | 1.44 | 0.85 | 0.98 | 0.97 | 1.40 | 0.40 | 1.31 | 0 | 1.33 | 0.49 |
| 4.75 | 1.42 | 0.89 | 1.19 | 1.11 | 1.28 | 0.38 | 1.23 | 0 | 1.47 | 0.50 |
| 4.85 | 1.54 | 0.90 | 1.52 | 1.23 | 1.10 | 0.45 | 1.10 | 0 | 1.70 | 0.55 |
| 4.95 | 1.39 | 0.92 | 1.58 | 1.21 | 0.97 | 0.45 | 0.94 | 0 | 1.60 | 0.77 |
| 5.05 | 1.18 | 0.97 | 1.41 | 1.29 | 0.90 | 0.54 | 0.89 | 0 | 1.41 | 0.74 |
| 5.15 | 0.96 | 0.99 | 1.19 | 1.16 | 0.83 | 0.63 | 0.90 | 0 | 1.04 | 0.90 |
| 5.25 | 0.85 | 1.05 | 1.16 | 1.10 | 0.85 | 0.66 | 0.84 | 0 | 1.00 | 0.92 |
| 5.35 | 0.82 | 1.07 | 1.05 | 0.91 | 0.84 | 0.81 | 0.86 | 0 | 0.86 | 1.26 |
| 5.45 | 0.82 | 1.11 | 0.89 | 0.93 | 0.82 | 0.91 | 0.83 | 0 | 0.83 | 1.25 |
| 5.55 | 0.76 | 1.13 | 0.53 | 0.84 | 0.79 | 1.07 | 0.82 | 0 | 0.55 | 1.63 |
| 5.65 | 0.76 | 1.17 | 0.38 | 0.77 | 0.77 | 1.12 | 0.79 | 0 | 0.96 | 1.44 |
| 5.75 | 0.77 | 1.16 | 0.34 | 0.85 | 0.77 | 1.13 | 0.84 | 0 | 0.92 | 1.70 |
| 5.85 | 0.78 | 1.16 | 0.33 | 0.82 | 0.79 | 1.25 | 0.88 | 0.05 | 0.86 | 1.59 |
| 5.95 | 0.81 | 1.09 | 0.40 | 0.80 | 0.85 | 1.17 | 0.84 | 0.14 | 0.90 | 1.52 |

At 1350 K:

| r (Å) | B–B | B–O | B–Mn | B–Ag | O–O | O–Mn | O–Ag | Mn–Mn | Mn–Ag | Ag–Ag |
| --- | --- | --- | --- | --- | --- | --- | --- | --- | --- | --- |
| 1.15 | 0 | 0.01 | 0 | 0 | 0 | 0 | 0 | 0 | 0 | 0 |
| 1.25 | 0 | 2.61 | 0 | 0 | 0 | 0 | 0 | 0 | 0 | 0 |
| 1.35 | 0 | 13.51 | 0 | 0 | 0 | 0 | 0 | 0 | 0 | 0 |
| 1.45 | 0 | 8.79 | 0 | 0 | 0 | 0.12 | 0 | 0 | 0 | 0 |
| 1.55 | 0 | 2.00 | 0 | 0 | 0 | 1.54 | 0 | 0 | 0 | 0 |
| 1.65 | 0 | 0.40 | 0 | 0 | 0 | 2.76 | 0 | 0 | 0 | 0 |
| 1.75 | 0 | 0.09 | 0 | 0 | 0 | 4.91 | 0 | 0 | 0 | 0 |
| 1.85 | 0 | 0.03 | 0 | 0 | 0 | 5.46 | 0 | 0 | 0 | 0 |
| 1.95 | 0.01 | 0.02 | 0 | 0 | 0 | 3.63 | 0.07 | 0 | 0 | 0 |
| 2.05 | 0.04 | 0.01 | 0 | 0 | 0.02 | 1.79 | 0.40 | 0 | 0 | 0 |
| 2.15 | 0.26 | 0.02 | 0.03 | 0 | 0.40 | 0.83 | 1.08 | 0 | 0 | 0 |
| 2.25 | 1.35 | 0.03 | 0.04 | 0.01 | 2.08 | 0.41 | 1.73 | 0 | 0 | 0 |
| 2.35 | 3.50 | 0.06 | 0.23 | 0.01 | 4.01 | 0.34 | 1.75 | 0 | 0 | 0 |
| 2.45 | 4.02 | 0.12 | 0.37 | 0.13 | 3.66 | 0.26 | 1.74 | 0 | 0 | 0.15 |
| 2.55 | 2.92 | 0.26 | 0.64 | 0.29 | 1.62 | 0.16 | 1.66 | 0 | 0 | 0 |
| 2.65 | 1.38 | 0.57 | 1.22 | 0.49 | 0.74 | 0.21 | 1.52 | 0 | 0.19 | 0.25 |
| 2.75 | 0.53 | 0.82 | 1.92 | 0.94 | 0.57 | 0.21 | 1.37 | 0 | 0.12 | 0.53 |
| 2.85 | 0.19 | 0.84 | 2.42 | 1.50 | 0.63 | 0.29 | 1.23 | 0 | 0.33 | 0.50 |
| 2.95 | 0.12 | 0.79 | 2.60 | 1.85 | 0.60 | 0.33 | 1.14 | 0 | 0.41 | 0.41 |
| 3.05 | 0.19 | 0.76 | 2.39 | 2.13 | 0.64 | 0.46 | 1.05 | 0 | 1.15 | 0.38 |
| 3.15 | 0.22 | 0.83 | 1.67 | 2.34 | 0.67 | 0.59 | 0.91 | 0 | 1.09 | 0.72 |
| 3.25 | 0.31 | 0.89 | 0.95 | 2.24 | 0.66 | 0.75 | 0.99 | 0 | 1.14 | 0.55 |
| 3.35 | 0.34 | 1.00 | 0.73 | 2.20 | 0.67 | 0.80 | 0.97 | 0 | 1.83 | 0.56 |
| 3.45 | 0.44 | 1.25 | 0.57 | 2.08 | 0.69 | 1.01 | 1.08 | 0 | 1.88 | 0.64 |
| 3.55 | 0.49 | 1.64 | 0.50 | 1.77 | 0.67 | 1.15 | 1.01 | 0 | 1.78 | 0.71 |
| 3.65 | 0.55 | 1.68 | 0.69 | 1.53 | 0.73 | 1.23 | 1.06 | 0 | 1.92 | 0.71 |
| 3.75 | 0.59 | 1.30 | 0.72 | 1.37 | 0.77 | 1.35 | 1.08 | 0 | 1.88 | 0.25 |
| 3.85 | 0.69 | 0.96 | 0.75 | 1.18 | 0.83 | 1.57 | 1.04 | 0 | 1.75 | 0.42 |
| 3.95 | 0.76 | 0.84 | 0.98 | 1.11 | 0.93 | 1.56 | 1.10 | 0 | 1.61 | 0.55 |
| 4.05 | 0.89 | 0.78 | 0.92 | 1.08 | 1.10 | 1.55 | 1.13 | 0 | 1.64 | 0.74 |
| 4.15 | 1.00 | 0.78 | 1.00 | 1.01 | 1.11 | 1.41 | 1.24 | 0 | 1.25 | 0.49 |
| 4.25 | 1.07 | 0.80 | 1.21 | 1.02 | 1.09 | 1.25 | 1.21 | 0 | 1.49 | 0.45 |
| 4.35 | 1.17 | 0.83 | 1.25 | 0.81 | 1.11 | 0.91 | 1.37 | 0 | 1.00 | 0.33 |
| 4.45 | 1.30 | 0.84 | 1.35 | 0.87 | 1.20 | 0.89 | 1.34 | 0 | 1.56 | 0.48 |
| 4.55 | 1.30 | 0.88 | 1.26 | 0.89 | 1.22 | 0.82 | 1.26 | 0 | 1.10 | 0.37 |
| 4.65 | 1.33 | 0.89 | 1.45 | 0.89 | 1.25 | 0.91 | 1.23 | 0 | 0.91 | 0.37 |
| 4.75 | 1.38 | 0.91 | 1.45 | 1.01 | 1.21 | 0.83 | 1.22 | 0 | 0.97 | 0.71 |
| 4.85 | 1.27 | 0.95 | 1.47 | 1.07 | 1.08 | 0.82 | 1.12 | 0 | 1.29 | 0.57 |
| 4.95 | 1.20 | 1.01 | 1.38 | 1.10 | 1.00 | 0.84 | 0.95 | 0 | 0.93 | 0.66 |
| 5.05 | 1.03 | 1.05 | 1.43 | 1.04 | 0.97 | 0.85 | 0.95 | 0.07 | 1.05 | 0.81 |
| 5.15 | 0.94 | 1.10 | 1.34 | 1.00 | 0.95 | 0.97 | 0.88 | 0 | 0.95 | 0.76 |
| 5.25 | 0.90 | 1.13 | 1.41 | 1.05 | 0.95 | 0.90 | 0.88 | 0 | 0.98 | 0.99 |
| 5.35 | 0.93 | 1.15 | 1.28 | 0.99 | 0.95 | 1.00 | 0.84 | 0.06 | 1.06 | 0.94 |
| 5.45 | 0.93 | 1.12 | 1.03 | 0.97 | 0.93 | 1.01 | 0.87 | 0.06 | 1.04 | 0.95 |
| 5.55 | 0.95 | 1.16 | 0.85 | 0.85 | 0.94 | 1.02 | 0.80 | 0.06 | 0.86 | 1.06 |
| 5.65 | 0.97 | 1.14 | 0.72 | 0.87 | 0.94 | 1.11 | 0.81 | 0.23 | 1.16 | 1.28 |
| 5.75 | 1.02 | 1.13 | 0.71 | 0.89 | 0.94 | 1.03 | 0.85 | 0.49 | 0.95 | 1.53 |
| 5.85 | 1.02 | 1.14 | 0.70 | 0.87 | 0.95 | 1.08 | 0.82 | 0.31 | 0.71 | 1.49 |
| 5.95 | 0.99 | 1.08 | 0.74 | 0.84 | 0.95 | 0.98 | 0.91 | 0.25 | 0.87 | 1.55 |

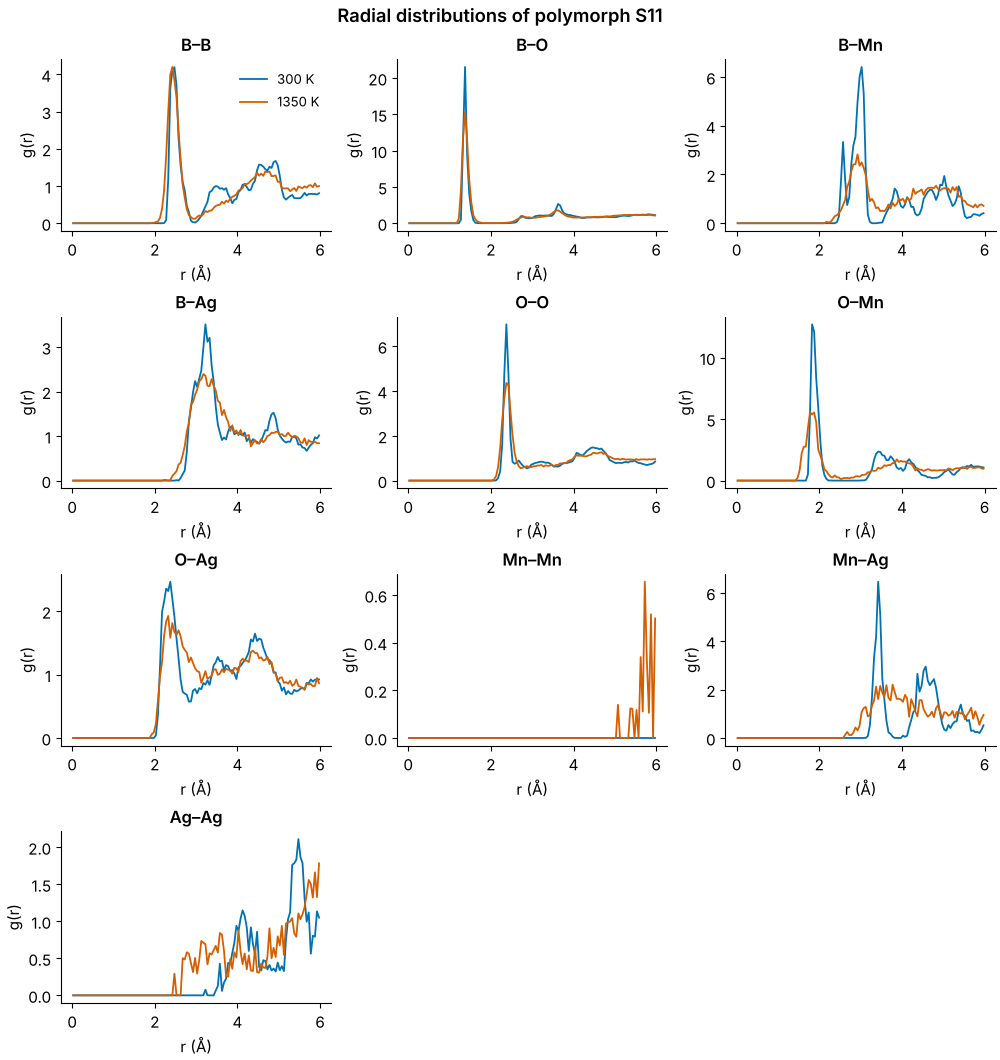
The radial distribution of each pair of elements in polymorph S11, at 300 and 1350 K.

The number of neighbours is the integral of 4πr²ρ g(r) out to the minimum after the first peak, on the finer steps. A peak under 0.8 doesn't count, and a pair is left out unless g(r), smoothed, then falls to under 1 and under 0.6 of the peak within the range gathered.

| T (K) | Pair | Peak (Å) | Height | Minimum (Å) | Of the second round the first | Of the first round the second |
| --- | --- | --- | --- | --- | --- | --- |
| 300 | B–B | 2.48 | 4.2 | 3.00 | 2.84 | 2.84 |
| 550 | B–B | 2.48 | 4.1 | 3.00 | 2.85 | 2.85 |
| 825 | B–B | 2.43 | 4.0 | 3.00 | 2.85 | 2.85 |
| 1100 | B–B | 2.43 | 3.8 | 3.00 | 2.86 | 2.86 |
| 1350 | B–B | 2.43 | 4.2 | 3.00 | 2.91 | 2.91 |
| 300 | B–O | 1.38 | 21.5 | 1.85 | 3.17 | 1.81 |
| 550 | B–O | 1.38 | 18.5 | 2.00 | 3.17 | 1.81 |
| 825 | B–O | 1.38 | 16.2 | 1.95 | 3.17 | 1.81 |
| 1100 | B–O | 1.38 | 14.9 | 2.05 | 3.16 | 1.81 |
| 1350 | B–O | 1.38 | 15.3 | 2.05 | 3.14 | 1.79 |
| 300 | B–Mn | 3.03 | 6.4 | 3.40 | 0.58 | 7.00 |
| 550 | B–Mn | 3.03 | 5.5 | 3.40 | 0.58 | 7.01 |
| 825 | B–Mn | 2.98 | 5.3 | 3.45 | 0.59 | 7.02 |
| 1100 | B–Mn | 2.98 | 4.7 | 3.50 | 0.59 | 7.04 |
| 1350 | B–Mn | 2.93 | 2.8 | 3.55 | 0.39 | 4.70 |
| 300 | B–Ag | 3.23 | 3.5 | 4.50 | 2.14 | 12.86 |
| 550 | B–Ag | 3.23 | 3.1 | 4.20 | 1.77 | 10.63 |
| 825 | B–Ag | 3.23 | 3.1 | 4.30 | 1.84 | 11.04 |
| 1100 | B–Ag | 3.23 | 2.8 | 4.25 | 1.78 | 10.66 |
| 1350 | B–Ag | 3.18 | 2.4 | 4.45 | 1.85 | 11.12 |
| 300 | O–O | 2.38 | 7.0 | 2.90 | 5.31 | 5.31 |
| 550 | O–O | 2.38 | 5.8 | 2.95 | 5.50 | 5.50 |
| 825 | O–O | 2.38 | 5.3 | 2.95 | 5.48 | 5.48 |
| 1100 | O–O | 2.38 | 4.7 | 3.05 | 5.87 | 5.87 |
| 1350 | O–O | 2.38 | 4.4 | 2.80 | 4.49 | 4.49 |
| 300 | O–Mn | 1.83 | 12.7 | 2.45 | 0.29 | 6.00 |
| 550 | O–Mn | 1.83 | 11.6 | 2.50 | 0.29 | 6.00 |
| 825 | O–Mn | 1.88 | 9.9 | 2.50 | 0.29 | 6.00 |
| 1100 | O–Mn | 1.88 | 8.8 | 2.75 | 0.29 | 6.00 |
| 1350 | O–Mn | 1.78 | 5.6 | 2.60 | 0.21 | 4.51 |
| 300 | O–Ag | 2.38 | 2.5 | 2.85 | 0.43 | 4.54 |
| 550 | O–Ag | 2.43 | 2.5 | 3.00 | 0.50 | 5.28 |
| 825 | O–Ag | 2.33 | 2.4 | 3.00 | 0.50 | 5.28 |
| 1100 | O–Ag | 2.38 | 2.3 | 3.10 | 0.55 | 5.82 |
| 1350 | O–Ag | 2.33 | 1.9 | 3.20 | 0.59 | 6.24 |
| 300 | Mn–Ag | 3.43 | 6.5 | 3.90 | 1.00 | 0.50 |
| 550 | Mn–Ag | 3.48 | 4.9 | 3.95 | 1.01 | 0.50 |
| 825 | Mn–Ag | 3.43 | 3.1 | 4.00 | 1.03 | 0.51 |
| 1100 | Mn–Ag | 3.58 | 2.7 | 4.00 | 1.05 | 0.52 |
| 300 | Ag–Ag | 4.12 | 1.1 | 4.85 | 0.89 | 0.89 |

### Vibrational spectra

Each element's spectrum is the power of the Fourier transform of its velocities, in overlapping windows of 4 ps, with the frequencies corrected for the time step. For comparison the 864 harmonic modes of the same box were found at 0 K by finite displacements, up to 46.9 THz, and none is imaginary beyond 0.3i THz. The difference between the two is from expansion and anharmonic motion.

The spectrum of B in 1/THz, smoothed by a Gaussian of σ = 0.60 THz, up to 53.5 THz and without the empty rows:

| THz | Harmonic | 300 K | 550 K | 825 K | 1100 K | 1350 K |
| --- | --- | --- | --- | --- | --- | --- |
| 0.50 | 0.003 | 0.002 | 0.002 | 0.002 | 0.002 | 0.007 |
| 1.50 | 0.007 | 0.007 | 0.009 | 0.008 | 0.010 | 0.016 |
| 2.50 | 0.014 | 0.015 | 0.017 | 0.015 | 0.016 | 0.020 |
| 3.50 | 0.019 | 0.020 | 0.019 | 0.019 | 0.019 | 0.018 |
| 4.50 | 0.016 | 0.017 | 0.017 | 0.016 | 0.016 | 0.015 |
| 5.50 | 0.014 | 0.014 | 0.014 | 0.013 | 0.014 | 0.012 |
| 6.50 | 0.011 | 0.011 | 0.011 | 0.012 | 0.012 | 0.011 |
| 7.50 | 0.011 | 0.012 | 0.011 | 0.012 | 0.012 | 0.010 |
| 8.50 | 0.010 | 0.011 | 0.012 | 0.011 | 0.011 | 0.010 |
| 9.50 | 0.010 | 0.010 | 0.011 | 0.010 | 0.011 | 0.010 |
| 10.50 | 0.010 | 0.011 | 0.010 | 0.010 | 0.010 | 0.009 |
| 11.50 | 0.009 | 0.009 | 0.009 | 0.009 | 0.009 | 0.009 |
| 12.50 | 0.009 | 0.009 | 0.009 | 0.008 | 0.009 | 0.010 |
| 13.50 | 0.010 | 0.010 | 0.009 | 0.008 | 0.009 | 0.012 |
| 14.50 | 0.008 | 0.009 | 0.010 | 0.010 | 0.012 | 0.015 |
| 15.50 | 0.014 | 0.014 | 0.017 | 0.017 | 0.020 | 0.019 |
| 16.50 | 0.020 | 0.020 | 0.023 | 0.022 | 0.024 | 0.022 |
| 17.50 | 0.024 | 0.025 | 0.027 | 0.026 | 0.029 | 0.027 |
| 18.50 | 0.042 | 0.040 | 0.043 | 0.042 | 0.043 | 0.040 |
| 19.50 | 0.062 | 0.065 | 0.066 | 0.066 | 0.063 | 0.059 |
| 20.50 | 0.073 | 0.072 | 0.066 | 0.072 | 0.064 | 0.059 |
| 21.50 | 0.049 | 0.047 | 0.042 | 0.047 | 0.042 | 0.046 |
| 22.50 | 0.020 | 0.018 | 0.019 | 0.022 | 0.022 | 0.028 |
| 23.50 | 0.008 | 0.010 | 0.012 | 0.014 | 0.015 | 0.017 |
| 24.50 | 0.009 | 0.010 | 0.011 | 0.012 | 0.014 | 0.014 |
| 25.50 | 0.008 | 0.011 | 0.011 | 0.013 | 0.014 | 0.014 |
| 26.50 | 0.013 | 0.015 | 0.015 | 0.015 | 0.015 | 0.014 |
| 27.50 | 0.017 | 0.016 | 0.015 | 0.015 | 0.015 | 0.013 |
| 28.50 | 0.011 | 0.015 | 0.018 | 0.017 | 0.017 | 0.013 |
| 29.50 | 0.021 | 0.021 | 0.021 | 0.018 | 0.017 | 0.014 |
| 30.50 | 0.020 | 0.019 | 0.017 | 0.016 | 0.016 | 0.013 |
| 31.50 | 0.018 | 0.018 | 0.016 | 0.015 | 0.014 | 0.014 |
| 32.50 | 0.014 | 0.013 | 0.013 | 0.013 | 0.013 | 0.016 |
| 33.50 | 0.011 | 0.011 | 0.010 | 0.011 | 0.013 | 0.019 |
| 34.50 | 0.010 | 0.007 | 0.009 | 0.013 | 0.018 | 0.022 |
| 35.50 | 0.005 | 0.013 | 0.018 | 0.020 | 0.025 | 0.024 |
| 36.50 | 0.019 | 0.024 | 0.028 | 0.030 | 0.033 | 0.028 |
| 37.50 | 0.033 | 0.036 | 0.038 | 0.041 | 0.037 | 0.034 |
| 38.50 | 0.048 | 0.043 | 0.041 | 0.042 | 0.038 | 0.039 |
| 39.50 | 0.044 | 0.040 | 0.041 | 0.041 | 0.038 | 0.040 |
| 40.50 | 0.044 | 0.041 | 0.041 | 0.040 | 0.037 | 0.036 |
| 41.50 | 0.044 | 0.039 | 0.037 | 0.036 | 0.035 | 0.032 |
| 42.50 | 0.038 | 0.041 | 0.035 | 0.032 | 0.031 | 0.028 |
| 43.50 | 0.039 | 0.037 | 0.031 | 0.025 | 0.024 | 0.022 |
| 44.50 | 0.031 | 0.025 | 0.022 | 0.018 | 0.015 | 0.017 |
| 45.50 | 0.020 | 0.015 | 0.013 | 0.011 | 0.008 | 0.010 |
| 46.50 | 0.008 | 0.006 | 0.005 | 0.004 | 0.004 | 0.005 |
| 47.50 | 0.001 | 0.001 | 0.002 | 0.002 | 0.002 | 0.003 |
| 48.50 | 0.000 | 0.001 | 0.001 | 0.001 | 0.001 | 0.002 |
| 49.50 | 0.000 | 0.000 | 0.001 | 0.001 | 0.001 | 0.002 |
| 50.50 | 0.000 | 0.000 | 0.000 | 0.001 | 0.001 | 0.001 |
| 51.50 | 0.000 | 0.000 | 0.000 | 0.001 | 0.001 | 0.001 |
| 52.50 | 0.000 | 0.000 | 0.000 | 0.000 | 0.001 | 0.001 |
| 53.50 | 0.000 | 0.000 | 0.000 | 0.000 | 0.001 | 0.001 |

The spectrum of O in 1/THz, smoothed by a Gaussian of σ = 0.60 THz, up to 53.5 THz and without the empty rows:

| THz | Harmonic | 300 K | 550 K | 825 K | 1100 K | 1350 K |
| --- | --- | --- | --- | --- | --- | --- |
| 0.50 | 0.005 | 0.003 | 0.004 | 0.004 | 0.005 | 0.015 |
| 1.50 | 0.016 | 0.015 | 0.019 | 0.017 | 0.019 | 0.036 |
| 2.50 | 0.032 | 0.035 | 0.038 | 0.035 | 0.037 | 0.048 |
| 3.50 | 0.048 | 0.052 | 0.050 | 0.051 | 0.049 | 0.053 |
| 4.50 | 0.052 | 0.055 | 0.054 | 0.054 | 0.052 | 0.051 |
| 5.50 | 0.055 | 0.053 | 0.050 | 0.049 | 0.050 | 0.046 |
| 6.50 | 0.045 | 0.044 | 0.042 | 0.046 | 0.046 | 0.041 |
| 7.50 | 0.042 | 0.043 | 0.043 | 0.045 | 0.044 | 0.038 |
| 8.50 | 0.040 | 0.041 | 0.043 | 0.040 | 0.040 | 0.035 |
| 9.50 | 0.033 | 0.033 | 0.035 | 0.034 | 0.035 | 0.033 |
| 10.50 | 0.029 | 0.031 | 0.030 | 0.031 | 0.031 | 0.031 |
| 11.50 | 0.024 | 0.027 | 0.026 | 0.027 | 0.029 | 0.029 |
| 12.50 | 0.026 | 0.028 | 0.029 | 0.028 | 0.029 | 0.028 |
| 13.50 | 0.032 | 0.033 | 0.031 | 0.028 | 0.028 | 0.028 |
| 14.50 | 0.025 | 0.026 | 0.025 | 0.025 | 0.026 | 0.029 |
| 15.50 | 0.026 | 0.026 | 0.030 | 0.028 | 0.031 | 0.029 |
| 16.50 | 0.031 | 0.029 | 0.031 | 0.029 | 0.031 | 0.026 |
| 17.50 | 0.028 | 0.027 | 0.029 | 0.028 | 0.029 | 0.025 |
| 18.50 | 0.028 | 0.026 | 0.027 | 0.027 | 0.025 | 0.023 |
| 19.50 | 0.026 | 0.025 | 0.024 | 0.025 | 0.023 | 0.022 |
| 20.50 | 0.027 | 0.026 | 0.023 | 0.026 | 0.023 | 0.023 |
| 21.50 | 0.022 | 0.021 | 0.019 | 0.022 | 0.020 | 0.023 |
| 22.50 | 0.013 | 0.015 | 0.017 | 0.020 | 0.022 | 0.023 |
| 23.50 | 0.023 | 0.027 | 0.027 | 0.028 | 0.029 | 0.025 |
| 24.50 | 0.033 | 0.029 | 0.024 | 0.023 | 0.022 | 0.021 |
| 25.50 | 0.014 | 0.014 | 0.013 | 0.014 | 0.015 | 0.016 |
| 26.50 | 0.011 | 0.013 | 0.014 | 0.015 | 0.015 | 0.016 |
| 27.50 | 0.016 | 0.016 | 0.015 | 0.016 | 0.015 | 0.015 |
| 28.50 | 0.012 | 0.014 | 0.016 | 0.016 | 0.016 | 0.015 |
| 29.50 | 0.018 | 0.017 | 0.018 | 0.017 | 0.016 | 0.016 |
| 30.50 | 0.018 | 0.016 | 0.015 | 0.015 | 0.015 | 0.014 |
| 31.50 | 0.014 | 0.015 | 0.014 | 0.014 | 0.013 | 0.011 |
| 32.50 | 0.014 | 0.012 | 0.012 | 0.011 | 0.009 | 0.009 |
| 33.50 | 0.010 | 0.008 | 0.008 | 0.007 | 0.007 | 0.009 |
| 34.50 | 0.006 | 0.004 | 0.005 | 0.006 | 0.007 | 0.009 |
| 35.50 | 0.002 | 0.006 | 0.007 | 0.007 | 0.008 | 0.008 |
| 36.50 | 0.007 | 0.008 | 0.009 | 0.009 | 0.009 | 0.007 |
| 37.50 | 0.010 | 0.010 | 0.010 | 0.011 | 0.010 | 0.008 |
| 38.50 | 0.013 | 0.011 | 0.011 | 0.011 | 0.010 | 0.009 |
| 39.50 | 0.011 | 0.010 | 0.010 | 0.010 | 0.010 | 0.009 |
| 40.50 | 0.011 | 0.010 | 0.011 | 0.011 | 0.010 | 0.009 |
| 41.50 | 0.012 | 0.010 | 0.010 | 0.010 | 0.010 | 0.008 |
| 42.50 | 0.011 | 0.011 | 0.010 | 0.009 | 0.009 | 0.007 |
| 43.50 | 0.011 | 0.010 | 0.009 | 0.007 | 0.007 | 0.006 |
| 44.50 | 0.009 | 0.007 | 0.006 | 0.005 | 0.004 | 0.005 |
| 45.50 | 0.006 | 0.004 | 0.004 | 0.003 | 0.002 | 0.003 |
| 46.50 | 0.002 | 0.002 | 0.001 | 0.001 | 0.001 | 0.002 |
| 47.50 | 0.000 | 0.000 | 0.001 | 0.001 | 0.001 | 0.001 |
| 48.50 | 0.000 | 0.000 | 0.000 | 0.000 | 0.001 | 0.001 |
| 49.50 | 0.000 | 0.000 | 0.000 | 0.000 | 0.000 | 0.001 |

The spectrum of Mn in 1/THz, smoothed by a Gaussian of σ = 0.60 THz, up to 53.5 THz and without the empty rows:

| THz | Harmonic | 300 K | 550 K | 825 K | 1100 K | 1350 K |
| --- | --- | --- | --- | --- | --- | --- |
| 0.50 | 0.015 | 0.008 | 0.012 | 0.010 | 0.011 | 0.033 |
| 1.50 | 0.030 | 0.025 | 0.036 | 0.026 | 0.034 | 0.073 |
| 2.50 | 0.028 | 0.029 | 0.032 | 0.029 | 0.034 | 0.085 |
| 3.50 | 0.026 | 0.030 | 0.030 | 0.032 | 0.035 | 0.079 |
| 4.50 | 0.037 | 0.041 | 0.043 | 0.045 | 0.047 | 0.075 |
| 5.50 | 0.049 | 0.052 | 0.051 | 0.051 | 0.056 | 0.071 |
| 6.50 | 0.052 | 0.050 | 0.050 | 0.055 | 0.059 | 0.069 |
| 7.50 | 0.058 | 0.062 | 0.061 | 0.073 | 0.070 | 0.068 |
| 8.50 | 0.076 | 0.079 | 0.081 | 0.085 | 0.088 | 0.066 |
| 9.50 | 0.086 | 0.092 | 0.096 | 0.093 | 0.106 | 0.066 |
| 10.50 | 0.095 | 0.105 | 0.102 | 0.115 | 0.115 | 0.055 |
| 11.50 | 0.100 | 0.105 | 0.091 | 0.096 | 0.081 | 0.041 |
| 12.50 | 0.069 | 0.069 | 0.065 | 0.059 | 0.054 | 0.027 |
| 13.50 | 0.057 | 0.056 | 0.053 | 0.044 | 0.037 | 0.018 |
| 14.50 | 0.039 | 0.035 | 0.030 | 0.025 | 0.023 | 0.013 |
| 15.50 | 0.022 | 0.020 | 0.021 | 0.020 | 0.021 | 0.013 |
| 16.50 | 0.025 | 0.023 | 0.024 | 0.023 | 0.021 | 0.014 |
| 17.50 | 0.023 | 0.022 | 0.024 | 0.021 | 0.020 | 0.015 |
| 18.50 | 0.021 | 0.018 | 0.020 | 0.018 | 0.017 | 0.014 |
| 19.50 | 0.019 | 0.017 | 0.016 | 0.016 | 0.014 | 0.012 |
| 20.50 | 0.018 | 0.016 | 0.013 | 0.014 | 0.012 | 0.011 |
| 21.50 | 0.015 | 0.012 | 0.011 | 0.010 | 0.010 | 0.010 |
| 22.50 | 0.007 | 0.005 | 0.006 | 0.006 | 0.006 | 0.008 |
| 23.50 | 0.002 | 0.002 | 0.003 | 0.004 | 0.004 | 0.007 |
| 24.50 | 0.002 | 0.003 | 0.003 | 0.004 | 0.004 | 0.006 |
| 25.50 | 0.004 | 0.004 | 0.004 | 0.004 | 0.004 | 0.008 |
| 26.50 | 0.004 | 0.004 | 0.004 | 0.004 | 0.003 | 0.010 |
| 27.50 | 0.004 | 0.003 | 0.003 | 0.003 | 0.002 | 0.010 |
| 28.50 | 0.002 | 0.002 | 0.002 | 0.002 | 0.002 | 0.006 |
| 29.50 | 0.001 | 0.002 | 0.002 | 0.002 | 0.002 | 0.003 |
| 30.50 | 0.001 | 0.001 | 0.002 | 0.002 | 0.002 | 0.002 |
| 31.50 | 0.001 | 0.001 | 0.001 | 0.001 | 0.001 | 0.001 |
| 32.50 | 0.001 | 0.001 | 0.001 | 0.001 | 0.001 | 0.001 |
| 33.50 | 0.001 | 0.001 | 0.001 | 0.001 | 0.001 | 0.001 |
| 34.50 | 0.000 | 0.000 | 0.000 | 0.000 | 0.001 | 0.001 |
| 35.50 | 0.000 | 0.000 | 0.000 | 0.001 | 0.001 | 0.001 |
| 36.50 | 0.000 | 0.000 | 0.001 | 0.001 | 0.001 | 0.001 |
| 37.50 | 0.000 | 0.001 | 0.001 | 0.001 | 0.001 | 0.000 |
| 38.50 | 0.001 | 0.001 | 0.001 | 0.001 | 0.000 | 0.000 |
| 39.50 | 0.001 | 0.000 | 0.000 | 0.000 | 0.000 | 0.000 |

The spectrum of Ag in 1/THz, smoothed by a Gaussian of σ = 0.60 THz, up to 53.5 THz and without the empty rows:

| THz | Harmonic | 300 K | 550 K | 825 K | 1100 K | 1350 K |
| --- | --- | --- | --- | --- | --- | --- |
| 0.50 | 0.207 | 0.193 | 0.221 | 0.221 | 0.213 | 0.237 |
| 1.50 | 0.283 | 0.240 | 0.282 | 0.276 | 0.269 | 0.316 |
| 2.50 | 0.176 | 0.195 | 0.194 | 0.192 | 0.206 | 0.194 |
| 3.50 | 0.126 | 0.139 | 0.121 | 0.127 | 0.125 | 0.099 |
| 4.50 | 0.060 | 0.075 | 0.060 | 0.065 | 0.066 | 0.049 |
| 5.50 | 0.043 | 0.056 | 0.039 | 0.037 | 0.037 | 0.024 |
| 6.50 | 0.038 | 0.034 | 0.022 | 0.020 | 0.019 | 0.014 |
| 7.50 | 0.017 | 0.014 | 0.010 | 0.009 | 0.009 | 0.008 |
| 8.50 | 0.006 | 0.007 | 0.006 | 0.006 | 0.006 | 0.005 |
| 9.50 | 0.004 | 0.005 | 0.004 | 0.004 | 0.005 | 0.003 |
| 10.50 | 0.003 | 0.004 | 0.003 | 0.003 | 0.003 | 0.002 |
| 11.50 | 0.003 | 0.003 | 0.002 | 0.002 | 0.002 | 0.002 |
| 12.50 | 0.002 | 0.002 | 0.002 | 0.002 | 0.002 | 0.001 |
| 13.50 | 0.002 | 0.002 | 0.001 | 0.001 | 0.001 | 0.001 |
| 14.50 | 0.001 | 0.001 | 0.001 | 0.001 | 0.001 | 0.001 |
| 15.50 | 0.001 | 0.001 | 0.001 | 0.001 | 0.001 | 0.001 |
| 16.50 | 0.001 | 0.001 | 0.001 | 0.001 | 0.001 | 0.000 |

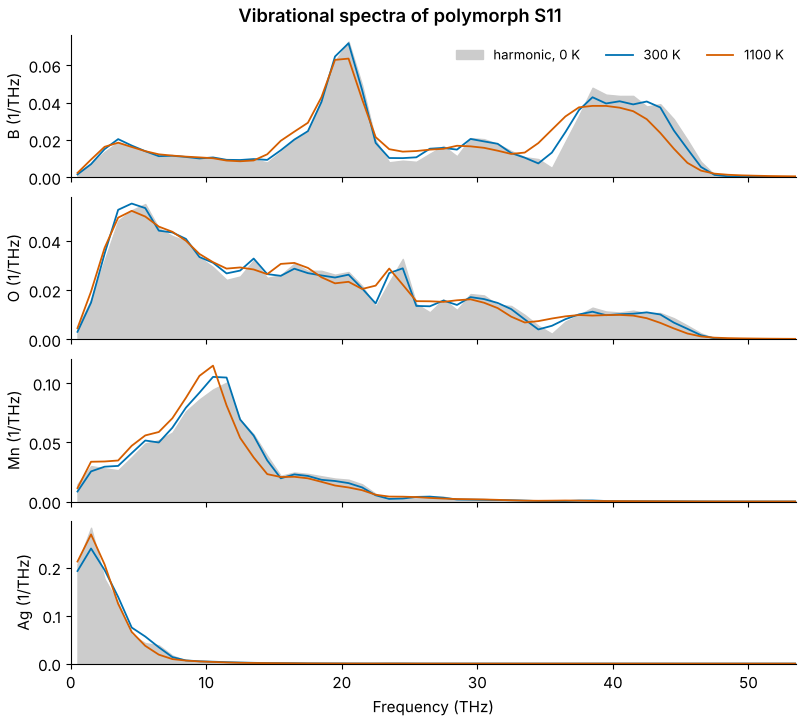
Each element's vibrational spectrum in polymorph S11, from its velocities at 300 and 1100 K, over the harmonic spectrum of the same box at 0 K (grey). Each curve has an area of 1.

Each element's mean frequency is the first moment of its spectrum before smoothing, from 0.2 THz to a quarter above the highest harmonic mode. Broad tails count in it, so it can rise while the peaks fall. The table has it in THz, with the error from the scatter between parts of the run, and its change from the harmonic one.

| Element | Harmonic | 300 K | 550 K | 825 K | 1100 K | 1350 K |
| --- | --- | --- | --- | --- | --- | --- |
| B | 27.18 | 26.78 ± 0.23 (−1.5%) | 26.43 ± 0.11 (−2.7%) | 26.38 ± 0.14 (−2.9%) | 26.07 ± 0.14 (−4.1%) | 25.91 ± 0.06 (−4.7%) |
| O | 17.08 | 16.79 ± 0.20 (−1.7%) | 16.61 ± 0.10 (−2.8%) | 16.74 ± 0.11 (−2.0%) | 16.51 ± 0.11 (−3.3%) | 15.92 ± 0.14 (−6.8%) |
| Mn | 10.78 | 10.70 ± 0.09 (−0.7%) | 10.51 ± 0.07 (−2.5%) | 10.51 ± 0.07 (−2.5%) | 10.16 ± 0.07 (−5.7%) | 8.82 ± 0.12 (−18.2%) |
| Ag | 2.58 | 2.71 ± 0.13 (+4.9%) | 2.39 ± 0.03 (−7.5%) | 2.39 ± 0.08 (−7.3%) | 2.42 ± 0.09 (−6.0%) | 2.15 ± 0.04 (−16.6%) |

